# Simulated properties of Cs2SrRhCl7, polymorph S7

The nominal charges in Cs2SrRhCl7 are Cs +1, Sr +2, Rh +3 and Cl -1. A structure search gave the polymorphs and their orderings their names. “The learned potential” is the interatomic potential of that search. Our DFT code, like VASP, is a plane-wave DFT code. r²SCAN+EpsX is a hybrid whose share of exact exchange is set by the crystal's calculated ε∞. These logs supplement a report on the compound, whose other calculations supply the inputs that aren't derived here.

S7, an ordered state, as relaxed in r²SCAN+rVV10 with no U, in fractional coordinates:
C2/m; a 27.296, b 7.277, c 13.462, α 90.0, β 104.5, γ 90.0
Cs 4i 0.074 0.500 0.553
Cs 4i 0.251 0.500 0.648
Cs 4i 0.290 0.000 0.922
Cs 4i 0.466 0.000 0.864
Sr 4i 0.086 0.000 0.340
Sr 4i 0.425 0.500 0.222
Rh 4i 0.384 0.500 0.914
Rh 4i 0.163 0.000 0.609
Cl 8j 0.164 0.225 0.484
Cl 4i 0.465 0.500 0.881
Cl 4i 0.301 0.500 0.939
Cl 8j 0.004 0.743 0.324
Cl 8j 0.340 0.725 0.265
Cl 8j 0.140 0.772 0.213
Cl 8j 0.409 0.736 0.039
Cl 4i 0.251 0.000 0.656
Cl 4i 0.074 0.000 0.555
Cs has 10 or 12 Cl at 3.34–4.14 Å; Sr has 7 or 8 Cl at 2.88–3.01 Å; Rh has 6 Cl at 2.33–2.38 Å.
By those neighbours, the Cs polyhedra share corners, edges and faces with one another and form a three-dimensional network; the Sr polyhedra share corners and edges with one another and form isolated groups; no two Rh share an anion. All the bonds between cations and anions together form a three-dimensional network.

A calculation below may use another cell or other axes, or relax the structure again.

## Magnetism of Cs2SrRhCl7, polymorph S7

These runs look for the magnetic ground state. They fix a Hubbard U, try several fillings of the open shells, and go on to compare spin orders where there are any to compare.

Starting structure, polymorph S7, as r²SCAN+rVV10 relaxed it
atoms  volume (Å³ an atom)
44     29.415

Our DFT code, linear response in r²SCAN+U, polymorph S7, in a first state, with U in = Rh 4.0 eV, cell repeated 1×1×1
Crystal: 44 atoms, lattice volume = 1294.256 Å³
Rh (atom 32 and its equivalents): n₀ = 7.7760, χ₀ = -0.2852 eV⁻¹, χ = -0.1338 eV⁻¹, U = 3.968 eV
Rh (atom 33 and its equivalents): n₀ = 7.7945, χ₀ = -0.2844 eV⁻¹, χ = -0.1331 eV⁻¹, U = 3.998 eV

Our DFT code, linear response in r²SCAN+U, polymorph S7, in the lowest state of the search below, with U in = Rh 3.98 eV, cell repeated 1×1×1
Crystal: 44 atoms, lattice volume = 1294.256 Å³
Rh (atom 32 and its equivalents): n₀ = 7.7762, χ₀ = -0.2852 eV⁻¹, χ = -0.1338 eV⁻¹, U = 3.969 eV
Rh (atom 33 and its equivalents): n₀ = 7.7946, χ₀ = -0.2845 eV⁻¹, χ = -0.1331 eV⁻¹, U = 3.995 eV

U by element, polymorph S7. The U used comes from the state before the last search, as the mean over that element's sites, and the last column is how far it moves when recalculated in that search's lowest state
element  U used (eV)  from             change (eV)
Rh       3.98         linear response  0.0

Occupation-matrix control in r²SCAN+U, polymorph S7, Rh with 6 electrons: 9 of 9 starts converged (the shell has 5 high-spin fillings), and the lowest 9 are listed
start                         above lowest (eV an ion)  gap (eV)  moments (μB)
↑ xz yz x2-y2 xy, ↓ xz xy     0.0000                    2.78      Rh |m| 0.00 to 0.00
↑ xz yz xy, ↓ xz yz xy        0.0000                    2.78      Rh |m| 0.00 to 0.00
↑ xz yz x2-y2, ↓ xz yz x2-y2  0.0000                    2.78      Rh |m| 0.00 to 0.00
↑ z2 xz yz x2-y2 xy, ↓ x2-y2  1.1275                    0.49      Rh |m| 0.01 to 1.47
↑ xz yz x2-y2 xy, ↓ xz yz     1.5315                    0.31      Rh |m| 1.44 to 1.45
↑ z2 xz yz x2-y2 xy, ↓ z2     2.7491                    0.38      Cl |m| 0.01 to 0.23 Rh |m| 2.47 to 2.49
↑ z2 xz yz x2-y2 xy, ↓ xy     2.7492                    0.37      Cl |m| 0.01 to 0.24 Rh |m| 2.47 to 2.50
↑ z2 xz yz x2-y2 xy, ↓ xz     2.8170                    0.31      Cl |m| 0.01 to 0.18 Rh |m| 2.48 to 2.50
↑ z2 xz yz x2-y2 xy, ↓ yz     2.8171                    0.36      Cl |m| 0.01 to 0.18 Rh |m| 2.47 to 2.50

Our DFT code, U-ramping in r²SCAN+U, polymorph S7 (some columns)
ramp step   1: up U = 0.0000 eV  F+E_penalty+E_count = -115793.95130798 eV  (n_scf = 24, accepted)
ramp step   2: up U = 0.2500 eV  F+E_penalty+E_count = -115793.42770777 eV  (n_scf = 8, accepted)
ramp step   3: up U = 0.5000 eV  F+E_penalty+E_count = -115792.90469796 eV  (n_scf = 8, accepted)
ramp step   4: up U = 1.0000 eV  F+E_penalty+E_count = -115791.86039151 eV  (n_scf = 9, accepted)
ramp step   5: up U = 1.5000 eV  F+E_penalty+E_count = -115790.81828195 eV  (n_scf = 9, accepted)
ramp step   6: up U = 2.2500 eV  F+E_penalty+E_count = -115789.25903621 eV  (n_scf = 9, accepted)
ramp step   7: up U = 3.0000 eV  F+E_penalty+E_count = -115787.70425972 eV  (n_scf = 9, accepted)
ramp step   8: up U = 3.7500 eV  F+E_penalty+E_count = -115786.15373486 eV  (n_scf = 9, accepted)
ramp step   9: up U = 3.9800 eV  F+E_penalty+E_count = -115785.67906442 eV  (n_scf = 7, accepted)

The routes to the ground state at that U, polymorph S7. Each is named for its start, which the run is free to leave. The fillings tried have the nominal charge's count of electrons, or one within an electron of it. Where none of them beat the state that the search began with, an element's lowest filling is that state's
route                          E (eV)         gap (eV)  moments (μB)
lowest of all                  -115785.67906  2.783     Rh +0.00,+0.00,+0.00,+0.00
each element's lowest filling  -115785.67906  2.783     Rh +0.00,+0.00,+0.00,+0.00
Our code's search              -115785.67906  2.783     Rh +0.00,+0.00,+0.00,+0.00
U-ramping                      -115785.67906  2.783     Rh +0.00,+0.00,+0.00,+0.00

Unlike fillings after relaxation of the cell and atoms in r²SCAN+U+D4, polymorph S7
state      atoms  volume (Å³ an atom)  space group  E (eV)         gap (eV)  moments (μB)
filling 1  44     30.183               C2/m         -115788.84236  2.791     Rh +0.00,+0.00,+0.00,+0.00
filling 2  44     30.5                 P1           -115785.43709  1.137     Cl |m| 0.00 to 0.13 Rh +1.51,+1.52,+1.51,+0.01

The same in HSE06+D4, polymorph S7
state      E (eV)         gap (eV)  moments (μB)
filling 1  -115542.618    3.328     Rh +0.00,+0.00,+0.00,+0.00
filling 2  -115538.30705  0.992     Cl |m| 0.00 to 0.14 Rh +1.38,+1.37,+1.38,+0.00

The lowest order after its own relaxation in r²SCAN+U+D4, polymorph S7
state         atoms  volume (Å³ an atom)  space group  E (eV)         gap (eV)  moments (μB)
lowest order  44     30.183               C2/m         -115788.84236  2.791     Rh +0.00,+0.00,+0.00,+0.00

Our DFT code, high-frequency dielectric tensor by linear response in HSE06, polymorph S7, and the hybrid's share of exact exchange
  2.912   -0.005   -0.007
 -0.005    2.811   -0.002
 -0.007   -0.002    2.904
3 / trace = 3 / 8.628 = 0.348
Our DFT code warned that the k-mesh looks too coarse for this response.

On the structure relaxed in r2SCAN+EpsX+D4, polymorph S7 (44 atoms, C2/m, 29.672 Å³ an atom). The gaps are between the points of a coarse k-mesh, and so are upper limits
method and order              E (eV)         gap (eV)  net moment (μB)  moments (μB)
r2SCAN+EpsX+D4, lowest order  -115787.93733  5.392     0.0              Rh +0.00,+0.00,+0.00,+0.00
HSE06+D4, lowest order        -115542.58634  3.418     0.0              Rh +0.00,+0.00,+0.00,+0.00

### Limits

An order is the lowest only among the collinear ones that were tried, and on the one state of the open shells that they started from. Any temperature is for classical spins with fitted couplings. For an open f shell that isn't half filled, those leave out the shell's large anisotropy, and the temperature is no prediction.

## Charges and bonding of Cs2SrRhCl7 in polymorph S7

It is one ordered structure, in space group C2/m.

Bader's analysis divides space at the surfaces across which the electron density has no gradient, so that each nucleus has a basin. The basins were found in the density of all electrons, rebuilt from the projector-augmented waves, with the weights of Yu and Trinkle in critic2. The smooth valence density was then added up in them, since a grid can't resolve the cusps at the nuclei.

The cell has 44 atoms, and these vectors in Å, which fix the axes x, y and z and all fractional coordinates: a₁ = (0.0000, 7.2766, 0.0000); a₂ = (-3.3529, 0.0000, 13.0377); a₃ = (13.6479, -3.6383, -0.0213). The density is that of r²SCAN+rVV10 in VASP at 600 eV, on a 4×2×2 mesh of k-points, and is tabulated on a grid of 108×200×216 points.

```
       N       E                     dE             d eps       ncg     rms          rms(c)
DAV:   1    -0.629546583157E+03   -0.62955E+03   -0.10328E+01  5430   0.930E+00    0.181E+01
DAV:   2    -0.629556666583E+03   -0.10083E-01   -0.52686E-01  7755   0.285E+00    0.998E+00
DAV:   3    -0.629549041149E+03    0.76254E-02   -0.16394E-01  6585   0.122E+00    0.924E-01
DAV:   4    -0.629549430882E+03   -0.38973E-03   -0.39464E-02  7095   0.869E-01    0.484E-01
DAV:   5    -0.629548471517E+03    0.95937E-03   -0.45528E-03  7065   0.310E-01    0.425E-01
DAV:   6    -0.629548439101E+03    0.32416E-04   -0.12818E-03  7560   0.830E-02    0.243E-01
DAV:   7    -0.629548426994E+03    0.12107E-04   -0.14110E-04  6645   0.385E-02    0.817E-02
DAV:   8    -0.629548445223E+03   -0.18230E-04   -0.15103E-04  6450   0.354E-02    0.203E-02
DAV:   9    -0.629548446871E+03   -0.16477E-05   -0.24782E-05  4455   0.173E-02
   1 F= -.62954845E+03 E0= -.62954845E+03  d E =-.162529E-17
```

This is critic2's table, with the atoms in order of atomic number. Volumes are in bohr³, each of 0.14818 Å³. The last column has the valence electrons in each basin, and the columns cp, ncp and mult, which label the sites, aren't used. Nor are Pop and Lap, the sums of the whole density and its Laplacian, which the cusps spoil.

```
* Integrated atomic properties
# Integrable properties 1 to 4
# Id   cp   ncp   Name  Z   mult     Volume            Pop             Lap          electrons
  1    1    1      Cl   17  --   1.96912803E+02  1.80639382E+01 -1.07409975E+00  7.58737723E+00
  2    2    2      Cl   17  --   1.80262074E+02  1.76903107E+01  3.52415166E-01  7.58775379E+00
  3    3    3      Cl   17  --   2.39841604E+02  1.72085360E+01  3.77118961E-01  7.60130807E+00
  4    4    4      Cl   17  --   2.25287065E+02  1.78886615E+01  8.64165079E-01  7.81679709E+00
  5    5    1      Cl   17  --   1.97342911E+02  1.73267860E+01  1.05943407E+00  7.58835067E+00
  6    6    5      Cl   17  --   2.33907500E+02  1.92047258E+01 -1.83765179E+00  7.60166445E+00
  7    7    6      Cl   17  --   1.91776056E+02  1.70699503E+01 -4.53731747E-01  7.57996793E+00
  8    8    7      Cl   17  --   2.16735932E+02  1.71786325E+01 -1.34460176E-01  7.60302228E+00
  9    9    8      Cl   17  --   2.04048320E+02  1.74840984E+01 -1.66736181E+00  7.54377066E+00
  10   10   4      Cl   17  --   2.25186689E+02  1.79149519E+01 -4.64323754E-02  7.81680684E+00
  11   11   5      Cl   17  --   2.33396227E+02  1.75402022E+01  1.48380919E+00  7.60097836E+00
  12   12   9      Cl   17  --   1.78085197E+02  1.84557417E+01 -6.83554785E-01  7.60577353E+00
  13   13   6      Cl   17  --   1.91419710E+02  1.71533229E+01  6.38510670E-02  7.57765718E+00
  14   14   7      Cl   17  --   2.17083209E+02  1.72677796E+01  4.17233963E-01  7.60478740E+00
  15   15   7      Cl   17  --   2.17083209E+02  1.72683460E+01  4.17811105E-01  7.60478741E+00
  16   16   9      Cl   17  --   1.78085197E+02  1.84588530E+01 -6.79949034E-01  7.60577353E+00
  17   17   8      Cl   17  --   2.04048320E+02  1.74836363E+01 -1.66695465E+00  7.54377065E+00
  18   18   4      Cl   17  --   2.25186689E+02  1.79152244E+01 -4.37522163E-02  7.81680685E+00
  19   19   7      Cl   17  --   2.16735933E+02  1.71789557E+01 -1.35559291E-01  7.60302228E+00
  20   20   6      Cl   17  --   1.91776056E+02  1.70700485E+01 -4.53887829E-01  7.57996793E+00
  21   21   5      Cl   17  --   2.33907501E+02  1.92078195E+01 -1.83819087E+00  7.60166445E+00
  22   22   1      Cl   17  --   1.97342911E+02  1.73269353E+01  1.05970927E+00  7.58835067E+00
  23   23   3      Cl   17  --   2.39841603E+02  1.72083097E+01  3.78179074E-01  7.60130807E+00
  24   24   4      Cl   17  --   2.25287065E+02  1.78896139E+01  8.63766668E-01  7.81679709E+00
  25   25   6      Cl   17  --   1.91419710E+02  1.71536668E+01  6.39709788E-02  7.57765718E+00
  26   26   2      Cl   17  --   1.80262074E+02  1.76909562E+01  3.52259930E-01  7.58775379E+00
  27   27   5      Cl   17  --   2.33396227E+02  1.75404104E+01  1.48516559E+00  7.60097836E+00
  28   28   1      Cl   17  --   1.96912803E+02  1.80650107E+01 -1.07422528E+00  7.58737723E+00
  29   29   10     Sr   38  --   1.19653197E+02  3.63577827E+01  6.52881525E-02  8.39390533E+00
  30   30   11     Sr   38  --   1.26843489E+02  3.48425376E+01 -3.92388745E-01  8.36931583E+00
  31   31   11     Sr   38  --   1.26843488E+02  3.48427195E+01 -3.90633070E-01  8.36931584E+00
  32   32   10     Sr   38  --   1.19653197E+02  3.63510032E+01  6.11754209E-02  8.39390533E+00
  33   33   12     Rh   45  --   9.03709449E+01  4.24011697E+01 -1.16491801E+00  1.59931936E+01
  34   34   13     Rh   45  --   8.98235436E+01  4.24006737E+01  2.00949049E-02  1.60121407E+01
  35   35   13     Rh   45  --   8.98235436E+01  4.24008854E+01  2.10497372E-02  1.60121407E+01
  36   36   12     Rh   45  --   9.03709449E+01  4.24012328E+01 -1.16528453E+00  1.59931937E+01
  37   37   14     Cs   55  --   2.43503923E+02  5.43549116E+01  4.18101659E-01  8.13636127E+00
  38   38   15     Cs   55  --   2.40544325E+02  5.21534810E+01  1.78243613E+00  8.12768141E+00
  39   39   16     Cs   55  --   2.82401690E+02  5.18269379E+01  5.17891653E-01  8.11271282E+00
  40   40   17     Cs   55  --   2.42610776E+02  5.20942729E+01  2.94805061E-02  8.13867260E+00
  41   41   17     Cs   55  --   2.42610776E+02  5.20939071E+01  2.94113217E-02  8.13867260E+00
  42   42   16     Cs   55  --   2.82401690E+02  5.18263200E+01  5.17684638E-01  8.11271282E+00
  43   43   15     Cs   55  --   2.40544325E+02  5.21531236E+01  1.78199720E+00  8.12768142E+00
  44   44   14     Cs   55  --   2.43503924E+02  5.43555409E+01  4.19534518E-01  8.13636128E+00
------------------------------------------------------------------------------------------------
  Sum                            8.73407438E+03  1.22776192E+03  1.34566802E-11  3.75999998E+02
```

critic2 took 11.2 s, reading the grids included, with 16 threads (Intel(R) Xeon(R) Processor).

The basins hold 376.001 of the cell's 376 valence electrons, and fill 1294.26 of its 1294.26 Å³. An atom's charge is the valence count that the calculation gives it, less the electrons N in its basin. Its radius is that of a sphere of the basin's volume.

| Site | Atoms | Fractional position | Valence | N | Charge (e) | Volume (Å³) | Radius (Å) |
| --- | --- | --- | --- | --- | --- | --- | --- |
| Cs1 | 2 | 0.574 0.553 0.148 | 9 | 8.136 | +0.864 | 36.08 | 2.05 |
| Cs2 | 2 | 0.751 0.648 0.502 | 9 | 8.128 | +0.872 | 35.64 | 2.04 |
| Cs3 | 2 | 0.290 0.922 0.581 | 9 | 8.113 | +0.887 | 41.85 | 2.15 |
| Cs4 | 2 | 0.466 0.864 0.933 | 9 | 8.139 | +0.861 | 35.95 | 2.05 |
| Sr1 | 2 | 0.086 0.340 0.173 | 10 | 8.394 | +1.606 | 17.73 | 1.62 |
| Sr2 | 2 | 0.925 0.222 0.850 | 10 | 8.369 | +1.631 | 18.80 | 1.65 |
| Rh1 | 2 | 0.884 0.914 0.768 | 17 | 15.993 | +1.007 | 13.39 | 1.47 |
| Rh2 | 2 | 0.163 0.609 0.326 | 17 | 16.012 | +0.988 | 13.31 | 1.47 |
| Cl1 | 4 | 0.389 0.484 0.328 | 7 | 7.588 | -0.588 | 29.21 | 1.91 |
| Cl2 | 2 | 0.965 0.881 0.930 | 7 | 7.588 | -0.588 | 26.71 | 1.85 |
| Cl3 | 2 | 0.801 0.939 0.603 | 7 | 7.601 | -0.601 | 35.54 | 2.04 |
| Cl4 | 4 | 0.747 0.324 0.008 | 7 | 7.817 | -0.817 | 33.38 | 2.00 |
| Cl5 | 4 | 0.065 0.265 0.680 | 7 | 7.601 | -0.601 | 34.62 | 2.02 |
| Cl6 | 4 | 0.912 0.213 0.280 | 7 | 7.579 | -0.579 | 28.39 | 1.89 |
| Cl7 | 4 | 0.144 0.039 0.817 | 7 | 7.604 | -0.604 | 32.14 | 1.97 |
| Cl8 | 2 | 0.251 0.656 0.502 | 7 | 7.544 | -0.544 | 30.24 | 1.93 |
| Cl9 | 2 | 0.073 0.555 0.147 | 7 | 7.606 | -0.606 | 26.39 | 1.85 |

For an error bar the charges were found again in r²SCAN with lighter settings: 500 eV, a 2×1×1 mesh, a grid of 90×160×180 points and no rVV10.

```
* Integrated atomic properties
# Integrable properties 1 to 4
# Id   cp   ncp   Name  Z   mult     Volume            Pop             Lap          electrons
  1    1    1      Cl   17  --   1.96820962E+02  1.75580477E+01 -5.83543416E-01  7.58873306E+00
  2    2    2      Cl   17  --   1.80207805E+02  1.76742749E+01 -5.33683512E+00  7.58909405E+00
  3    3    3      Cl   17  --   2.39750206E+02  1.75510282E+01 -3.71481310E+00  7.60310163E+00
  4    4    4      Cl   17  --   2.25249722E+02  1.72953772E+01 -1.12406869E+00  7.81834617E+00
  5    5    1      Cl   17  --   1.97243664E+02  1.68871726E+01 -3.39147139E-01  7.58966261E+00
  6    6    5      Cl   17  --   2.33844856E+02  1.72274842E+01 -4.67103565E-01  7.60306938E+00
  7    7    6      Cl   17  --   1.91712187E+02  1.80385637E+01 -9.97605891E-01  7.58129429E+00
  8    8    7      Cl   17  --   2.16547902E+02  1.98598703E+01 -1.82184650E+00  7.60389574E+00
  9    9    8      Cl   17  --   2.04106110E+02  1.70238535E+01 -1.42010339E+00  7.54575579E+00
  10   10   4      Cl   17  --   2.25143896E+02  1.71567581E+01 -1.28940194E+00  7.81835526E+00
  11   11   5      Cl   17  --   2.33329002E+02  1.71525158E+01 -1.28396468E-01  7.60240952E+00
  12   12   9      Cl   17  --   1.77962740E+02  1.70826463E+01 -1.63397436E+00  7.60732326E+00
  13   13   6      Cl   17  --   1.91356175E+02  1.80467208E+01 -2.21819565E+00  7.57897368E+00
  14   14   7      Cl   17  --   2.16888666E+02  1.73160089E+01  1.08467975E+00  7.60565476E+00
  15   15   7      Cl   17  --   2.16888666E+02  1.73160469E+01  1.08487103E+00  7.60565477E+00
  16   16   9      Cl   17  --   1.77962740E+02  1.70831007E+01 -1.63621573E+00  7.60732327E+00
  17   17   8      Cl   17  --   2.04106110E+02  1.70241538E+01 -1.42207233E+00  7.54575578E+00
  18   18   4      Cl   17  --   2.25143897E+02  1.71569150E+01 -1.28819353E+00  7.81835526E+00
  19   19   7      Cl   17  --   2.16547903E+02  1.98594198E+01 -1.82230823E+00  7.60389574E+00
  20   20   6      Cl   17  --   1.91712187E+02  1.80360482E+01 -9.98164073E-01  7.58129429E+00
  21   21   5      Cl   17  --   2.33844856E+02  1.72271014E+01 -4.66471705E-01  7.60306938E+00
  22   22   1      Cl   17  --   1.97243664E+02  1.68872259E+01 -3.38830902E-01  7.58966261E+00
  23   23   3      Cl   17  --   2.39750205E+02  1.75497926E+01 -3.71293046E+00  7.60310165E+00
  24   24   4      Cl   17  --   2.25249722E+02  1.72951006E+01 -1.12334560E+00  7.81834617E+00
  25   25   6      Cl   17  --   1.91356175E+02  1.80442892E+01 -2.21641609E+00  7.57897368E+00
  26   26   2      Cl   17  --   1.80207805E+02  1.76734640E+01 -5.34009567E+00  7.58909404E+00
  27   27   5      Cl   17  --   2.33329002E+02  1.71516562E+01 -1.28773527E-01  7.60240952E+00
  28   28   1      Cl   17  --   1.96820962E+02  1.75584251E+01 -5.83096621E-01  7.58873306E+00
  29   29   10     Sr   38  --   1.19593536E+02  3.48167291E+01  2.22310960E+00  8.39134253E+00
  30   30   11     Sr   38  --   1.26827790E+02  3.47993336E+01  9.35009149E-01  8.36709053E+00
  31   31   11     Sr   38  --   1.26827790E+02  3.47991215E+01  9.34509636E-01  8.36709053E+00
  32   32   10     Sr   38  --   1.19593536E+02  3.48168962E+01  2.22388386E+00  8.39134253E+00
  33   33   12     Rh   45  --   9.03477146E+01  4.22536013E+01  3.30856764E+00  1.59891040E+01
  34   34   13     Rh   45  --   8.97769681E+01  4.18800712E+01  7.04181461E-01  1.60079315E+01
  35   35   13     Rh   45  --   8.97769681E+01  4.18806214E+01  7.05091553E-01  1.60079315E+01
  36   36   12     Rh   45  --   9.03477146E+01  4.22533373E+01  3.30787656E+00  1.59891040E+01
  37   37   14     Cs   55  --   2.43950818E+02  5.03428657E+01  2.42091125E+00  8.13532202E+00
  38   38   15     Cs   55  --   2.40799274E+02  5.03704911E+01  1.52916672E+00  8.12639766E+00
  39   39   16     Cs   55  --   2.82719443E+02  5.09472250E+01  3.50766190E+00  8.11011857E+00
  40   40   17     Cs   55  --   2.42857752E+02  5.62168574E+01  5.35773174E+00  8.13702319E+00
  41   41   17     Cs   55  --   2.42857752E+02  5.62257254E+01  5.36214520E+00  8.13702319E+00
  42   42   16     Cs   55  --   2.82719444E+02  5.09467340E+01  3.50754023E+00  8.11011858E+00
  43   43   15     Cs   55  --   2.40799274E+02  5.03712841E+01  1.53165242E+00  8.12639766E+00
  44   44   14     Cs   55  --   2.43950818E+02  5.03445780E+01  2.42335998E+00  8.13532203E+00
------------------------------------------------------------------------------------------------
  Sum                            8.73407438E+03  1.21499853E+03 -1.92734717E-12  3.75999998E+02
```

critic2 took 6.4 s, reading the grids included, with 16 threads (Intel(R) Xeon(R) Processor).

Then they were found with those settings in the hybrid HSE06.

```
       N       E                     dE             d eps       ncg     rms          rms(c)
DAV:   1    -0.228886441391E+03   -0.22889E+03   -0.59665E+00   960   0.995E+00    0.348E+01
DAV:   2    -0.228947890290E+03   -0.61449E-01   -0.56269E-01  1320   0.239E+00    0.307E+01
DAV:   3    -0.228950938789E+03   -0.30485E-02   -0.42859E-02  1440   0.746E-01    0.244E+01
DAV:   4    -0.228949795220E+03    0.11436E-02   -0.53780E-03   900   0.200E-01    0.186E+01
DAV:   5    -0.228948655580E+03    0.11396E-02   -0.19240E-03   660   0.213E-01    0.143E+01
DAV:   6    -0.228948467280E+03    0.18830E-03   -0.16824E-03   750   0.140E-01    0.109E+01
DAV:   7    -0.228948438156E+03    0.29124E-04   -0.51704E-04   600   0.977E-02    0.832E+00
DAV:   8    -0.228948444987E+03   -0.68310E-05   -0.37856E-04   600   0.821E-02    0.635E+00
DAV:   9    -0.228948478282E+03   -0.33295E-04   -0.26118E-04   600   0.762E-02    0.485E+00
DAV:  10    -0.228948517129E+03   -0.38847E-04   -0.19102E-04   600   0.634E-02    0.371E+00
DAV:  11    -0.228948549372E+03   -0.32243E-04   -0.12407E-04   600   0.548E-02    0.283E+00
DAV:  12    -0.228948574771E+03   -0.25399E-04   -0.81550E-05   600   0.451E-02    0.217E+00
DAV:  13    -0.228948593582E+03   -0.18811E-04   -0.53011E-05   600   0.372E-02    0.166E+00
DAV:  14    -0.228948607308E+03   -0.13726E-04   -0.34915E-05   600   0.301E-02
   1 F= -.22894861E+03 E0= -.22894861E+03  d E =-.168141E-59
```

```
* Integrated atomic properties
# Integrable properties 1 to 4
# Id   cp   ncp   Name  Z   mult     Volume            Pop             Lap          electrons
  1    1    1      Cl   17  --   1.96909302E+02  1.75608841E+01 -5.33692848E-01  7.59134339E+00
  2    2    2      Cl   17  --   1.80246715E+02  1.76762957E+01 -5.22664400E+00  7.59148442E+00
  3    3    3      Cl   17  --   2.39773830E+02  1.75533497E+01 -3.58060571E+00  7.60664051E+00
  4    4    4      Cl   17  --   2.25244531E+02  1.72984329E+01 -1.08547070E+00  7.82045897E+00
  5    5    1      Cl   17  --   1.97326994E+02  1.68900040E+01 -3.68555426E-01  7.59226120E+00
  6    6    5      Cl   17  --   2.33992641E+02  1.72296366E+01 -4.07620400E-01  7.60576860E+00
  7    7    6      Cl   17  --   1.91766528E+02  1.80414242E+01 -1.04887898E+00  7.58432182E+00
  8    8    7      Cl   17  --   2.16571333E+02  1.98621746E+01 -1.78928351E+00  7.60690148E+00
  9    9    8      Cl   17  --   2.04086435E+02  1.70273817E+01 -1.36175883E+00  7.54903063E+00
  10   10   4      Cl   17  --   2.25141528E+02  1.71598126E+01 -1.17746989E+00  7.82045868E+00
  11   11   5      Cl   17  --   2.33490320E+02  1.71547288E+01 -1.36681799E-01  7.60517099E+00
  12   12   9      Cl   17  --   1.77975196E+02  1.70842631E+01 -1.59882889E+00  7.60883775E+00
  13   13   6      Cl   17  --   1.91405449E+02  1.80495172E+01 -2.23561468E+00  7.58192579E+00
  14   14   7      Cl   17  --   2.16909386E+02  1.73184015E+01  1.10031358E+00  7.60872373E+00
  15   15   7      Cl   17  --   2.16909318E+02  1.73184416E+01  1.10029135E+00  7.60871799E+00
  16   16   9      Cl   17  --   1.77975499E+02  1.70847116E+01 -1.60176244E+00  7.60882698E+00
  17   17   8      Cl   17  --   2.04085938E+02  1.70276881E+01 -1.36402014E+00  7.54903976E+00
  18   18   4      Cl   17  --   2.25141556E+02  1.71599692E+01 -1.17629357E+00  7.82045738E+00
  19   19   7      Cl   17  --   2.16571262E+02  1.98617245E+01 -1.78983902E+00  7.60689968E+00
  20   20   6      Cl   17  --   1.91766419E+02  1.80389098E+01 -1.04982330E+00  7.58432384E+00
  21   21   5      Cl   17  --   2.33992686E+02  1.72292542E+01 -4.07524862E-01  7.60577086E+00
  22   22   1      Cl   17  --   1.97326823E+02  1.68900592E+01 -3.68358846E-01  7.59226091E+00
  23   23   3      Cl   17  --   2.39774422E+02  1.75521093E+01 -3.57840994E+00  7.60662413E+00
  24   24   4      Cl   17  --   2.25244463E+02  1.72981575E+01 -1.08488195E+00  7.82045355E+00
  25   25   6      Cl   17  --   1.91405351E+02  1.80470855E+01 -2.23407452E+00  7.58193071E+00
  26   26   2      Cl   17  --   1.80246390E+02  1.76754905E+01 -5.22940258E+00  7.59149286E+00
  27   27   5      Cl   17  --   2.33490318E+02  1.71538709E+01 -1.37019267E-01  7.60516929E+00
  28   28   1      Cl   17  --   1.96909107E+02  1.75612625E+01 -5.33169362E-01  7.59134596E+00
  29   29   10     Sr   38  --   1.19510499E+02  3.48123932E+01  2.28238072E+00  8.38688560E+00
  30   30   11     Sr   38  --   1.26769671E+02  3.47956459E+01  9.13829274E-01  8.36321351E+00
  31   31   11     Sr   38  --   1.26769660E+02  3.47954344E+01  9.13736127E-01  8.36321253E+00
  32   32   10     Sr   38  --   1.19510494E+02  3.48125607E+01  2.28302858E+00  8.38688370E+00
  33   33   12     Rh   45  --   9.06083711E+01  4.22465344E+01  3.18861203E+00  1.59808150E+01
  34   34   13     Rh   45  --   9.00443509E+01  4.18734995E+01  6.64224926E-01  1.60004560E+01
  35   35   13     Rh   45  --   9.00443483E+01  4.18740500E+01  6.65673862E-01  1.60004565E+01
  36   36   12     Rh   45  --   9.06083632E+01  4.22462706E+01  3.18697122E+00  1.59808133E+01
  37   37   14     Cs   55  --   2.43611368E+02  5.03394223E+01  2.30167200E+00  8.13125530E+00
  38   38   15     Cs   55  --   2.40468003E+02  5.03664597E+01  1.50474458E+00  8.12209532E+00
  39   39   16     Cs   55  --   2.82652100E+02  5.09438420E+01  3.42982904E+00  8.10873661E+00
  40   40   17     Cs   55  --   2.42532957E+02  5.62132222E+01  5.16300328E+00  8.13322879E+00
  41   41   17     Cs   55  --   2.42532951E+02  5.62220899E+01  5.16720394E+00  8.13323264E+00
  42   42   16     Cs   55  --   2.82652138E+02  5.09433516E+01  3.42878978E+00  8.10873014E+00
  43   43   15     Cs   55  --   2.40468024E+02  5.03672531E+01  1.50738281E+00  8.12209098E+00
  44   44   14     Cs   55  --   2.43611342E+02  5.03411352E+01  2.30399836E+00  8.13125060E+00
------------------------------------------------------------------------------------------------
  Sum                            8.73407438E+03  1.21499821E+03  9.03188635E-12  3.75999998E+02
```

The error bar is the root of the sum of the squares of the two changes in each element's mean. It covers the settings and the choice between these two functionals, and not the choice of how to divide space.

| Element | First run (e) | Lighter settings (e) | HSE06 (e) | ± |
| --- | --- | --- | --- | --- |
| Cs | +0.871 | +0.873 | +0.876 | 0.004 |
| Sr | +1.618 | +1.621 | +1.625 | 0.005 |
| Rh | +0.997 | +1.002 | +1.009 | 0.009 |
| Cl | -0.623 | -0.624 | -0.627 | 0.003 |

Hirshfeld's rule divides space otherwise. It shares the density at each point among the atoms in proportion to their free, neutral densities, and usually gives smaller charges. Here it was applied to the smooth valence density of the first run.

```
* Integrated atomic properties
# Integrable properties 1 to 4
# Id   cp   ncp   Name  Z   mult     Volume            Pop             Lap          electrons
  1    1    1      Cl   17  --   1.53461060E+02  1.75964565E+01 -9.90918012E-01  7.12483147E+00
  2    2    2      Cl   17  --   1.44172500E+02  1.72142672E+01 -1.00113418E+00  7.11674136E+00
  3    3    3      Cl   17  --   1.74918013E+02  1.67905374E+01 -8.73579560E-01  7.18726266E+00
  4    4    4      Cl   17  --   1.59098997E+02  1.72954565E+01 -1.41066442E+00  7.22851416E+00
  5    5    1      Cl   17  --   1.53461018E+02  1.68583210E+01 -9.80506774E-01  7.12482152E+00
  6    6    5      Cl   17  --   1.69494532E+02  1.87311389E+01 -1.01878941E+00  7.13269671E+00
  7    7    6      Cl   17  --   1.51158597E+02  1.66098082E+01 -9.56625622E-01  7.12476533E+00
  8    8    7      Cl   17  --   1.62305283E+02  1.67061734E+01 -9.97491032E-01  7.13523918E+00
  9    9    8      Cl   17  --   1.65272497E+02  1.71096548E+01 -7.60840252E-01  7.17314284E+00
  10   10   4      Cl   17  --   1.59099071E+02  1.73217427E+01 -1.41163645E+00  7.22851922E+00
  11   11   5      Cl   17  --   1.69494535E+02  1.70672925E+01 -9.98257973E-01  7.13268772E+00
  12   12   9      Cl   17  --   1.41313135E+02  1.79352821E+01 -1.12810420E+00  7.09109208E+00
  13   13   6      Cl   17  --   1.51158803E+02  1.66955064E+01 -9.57916156E-01  7.12478015E+00
  14   14   7      Cl   17  --   1.62305167E+02  1.67935415E+01 -9.98956829E-01  7.13522604E+00
  15   15   7      Cl   17  --   1.62305312E+02  1.67941188E+01 -9.98937517E-01  7.13523688E+00
  16   16   9      Cl   17  --   1.41313142E+02  1.79384319E+01 -1.12806336E+00  7.09113069E+00
  17   17   8      Cl   17  --   1.65272497E+02  1.71091498E+01 -7.60935579E-01  7.17309997E+00
  18   18   4      Cl   17  --   1.59099090E+02  1.73220139E+01 -1.41164510E+00  7.22851795E+00
  19   19   7      Cl   17  --   1.62305140E+02  1.67064805E+01 -9.97535819E-01  7.13522307E+00
  20   20   6      Cl   17  --   1.51158735E+02  1.66099109E+01 -9.56610468E-01  7.12476986E+00
  21   21   5      Cl   17  --   1.69494526E+02  1.87342238E+01 -1.01884879E+00  7.13268785E+00
  22   22   1      Cl   17  --   1.53461060E+02  1.68584664E+01 -9.80516669E-01  7.12481762E+00
  23   23   3      Cl   17  --   1.74918013E+02  1.67903520E+01 -8.73476021E-01  7.18730360E+00
  24   24   4      Cl   17  --   1.59098951E+02  1.72964179E+01 -1.41065638E+00  7.22852305E+00
  25   25   6      Cl   17  --   1.51158666E+02  1.66958267E+01 -9.57978086E-01  7.12475668E+00
  26   26   2      Cl   17  --   1.44172512E+02  1.72148742E+01 -1.00123472E+00  7.11670288E+00
  27   27   5      Cl   17  --   1.69494542E+02  1.70675097E+01 -9.98240090E-01  7.13269673E+00
  28   28   1      Cl   17  --   1.53461020E+02  1.75975054E+01 -9.90990343E-01  7.12480788E+00
  29   29   10     Sr   38  --   2.42565100E+02  3.77263956E+01  3.26021923E+00  9.74971659E+00
  30   30   11     Sr   38  --   2.75019962E+02  3.61789340E+01  3.22450434E+00  9.69427700E+00
  31   31   11     Sr   38  --   2.75019882E+02  3.61791141E+01  3.22450932E+00  9.69427525E+00
  32   32   10     Sr   38  --   2.42565012E+02  3.77196146E+01  3.26023497E+00  9.74971518E+00
  33   33   12     Rh   45  --   1.28630474E+02  4.31456145E+01  4.44330313E-01  1.67282547E+01
  34   34   13     Rh   45  --   1.26519729E+02  4.31329039E+01  4.04019299E-01  1.67350584E+01
  35   35   13     Rh   45  --   1.26519730E+02  4.31331141E+01  4.04013390E-01  1.67350569E+01
  36   36   12     Rh   45  --   1.28630474E+02  4.31456795E+01  4.44339501E-01  1.67282565E+01
  37   37   14     Cs   55  --   3.25832448E+02  5.49748255E+01  1.73125444E+00  8.75039283E+00
  38   38   15     Cs   55  --   3.29378000E+02  5.28250078E+01  1.92536849E+00  8.79262575E+00
  39   39   16     Cs   55  --   3.97436949E+02  5.24506153E+01  1.75059698E+00  8.73080118E+00
  40   40   17     Cs   55  --   3.24941457E+02  5.27199499E+01  1.74523098E+00  8.75857291E+00
  41   41   17     Cs   55  --   3.24941362E+02  5.27195804E+01  1.74521874E+00  8.75856920E+00
  42   42   16     Cs   55  --   3.97436949E+02  5.24500046E+01  1.75061631E+00  8.73080841E+00
  43   43   15     Cs   55  --   3.29378000E+02  5.28246534E+01  1.92537280E+00  8.79262878E+00
  44   44   14     Cs   55  --   3.25832433E+02  5.49754557E+01  1.73126071E+00  8.75039369E+00
------------------------------------------------------------------------------------------------
  Sum                            8.73407438E+03  1.22776192E+03 -3.77725407E-10  3.75999998E+02
```

critic2 took 31.6 s, reading the grids included, with 16 threads (Intel(R) Xeon(R) Processor).

| Element | Valence | Mean N | Hirshfeld charge (e) | Bader charge (e) |
| --- | --- | --- | --- | --- |
| Cs | 9 | 8.758 | +0.242 | +0.871 |
| Sr | 10 | 9.722 | +0.278 | +1.618 |
| Rh | 17 | 16.732 | +0.268 | +0.997 |
| Cl | 7 | 7.147 | -0.147 | -0.623 |

The nominal charges are oxidation states that were assumed with the composition, and not calculated, so they need not be this structure's. Against them the mean Bader charges are Cs +0.87 for +1 (87%), Sr +1.62 for +2 (81%), Rh +1.00 for +3 (33%) and Cl -0.62 for -1 (62%).

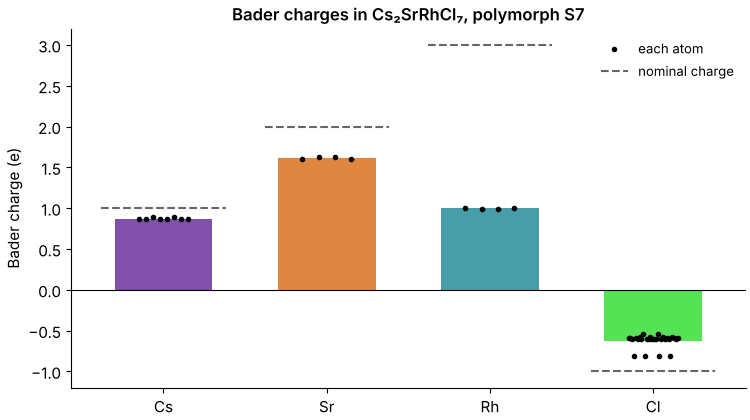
The Bader charge of each atom (dots) and each element's mean (bars), with the assumed nominal charges (dashed).

Neighbours are pairs with no third atom in the sphere that they span, and within 1.2 times either atom's nearest distance, with each distance scaled by the two covalent radii. A contact with under a fifth of the density of the densest one between the same elements is left out, as is one whose line dips twice. Along each pair's straight line the density of all electrons was interpolated, and its least value found. That lies close to the bond critical point of an unbent bond. It is low where closed shells touch, and higher where electrons are shared. Its place divides the distance into two radii.

| Pair | Distance (Å) | In the cell | Least density (e/Å³) | First radius (Å) | Second radius (Å) |
| --- | --- | --- | --- | --- | --- |
| Rh2–Cl8 | 2.330 | 2 | 0.590 | 1.12 | 1.21 |
| Rh1–Cl6 | 2.353 | 4 | 0.548 | 1.11 | 1.25 |
| Rh1–Cl2 | 2.355 | 2 | 0.543 | 1.11 | 1.25 |
| Rh2–Cl1 | 2.361 | 4 | 0.538 | 1.11 | 1.25 |
| Rh1–Cl3 | 2.363 | 2 | 0.536 | 1.11 | 1.25 |
| Rh2–Cl9 | 2.369 | 2 | 0.525 | 1.11 | 1.26 |
| Rh2–Cl5 | 2.374 | 4 | 0.521 | 1.12 | 1.26 |
| Rh1–Cl7 | 2.378 | 4 | 0.513 | 1.12 | 1.26 |
| Sr1–Cl4 | 2.884 | 4 | 0.180 | 1.38 | 1.50 |
| Sr2–Cl4 | 2.925 | 4 | 0.165 | 1.40 | 1.52 |
| Sr2–Cl7 | 2.949 | 4 | 0.157 | 1.42 | 1.53 |
| Sr1–Cl2 | 2.952 | 2 | 0.158 | 1.42 | 1.54 |
| Sr1–Cl1 | 2.975 | 4 | 0.148 | 1.43 | 1.55 |
| Sr2–Cl9 | 2.982 | 2 | 0.140 | 1.43 | 1.55 |
| Sr1–Cl9 | 3.002 | 2 | 0.134 | 1.44 | 1.56 |
| Sr2–Cl5 | 3.009 | 4 | 0.138 | 1.44 | 1.56 |
| Sr1–Cl6 | 3.010 | 4 | 0.136 | 1.44 | 1.57 |
| Sr2–Rh2 | 3.690 | 2 | 0.061 | 1.66 | 2.03 |
| Sr1–Rh2 | 3.704 | 2 | 0.062 | 1.67 | 2.04 |
| Sr1–Rh1 | 3.706 | 2 | 0.063 | 1.67 | 2.04 |
| Cs4–Cl4 | 3.342 | 4 | 0.098 | 1.70 | 1.64 |
| Cs2–Cl1 | 3.453 | 4 | 0.076 | 1.76 | 1.69 |
| Cs4–Cl6 | 3.453 | 4 | 0.079 | 1.76 | 1.69 |
| Cs1–Cl1 | 3.472 | 4 | 0.076 | 1.77 | 1.70 |
| Cs3–Cl8 | 3.473 | 2 | 0.076 | 1.77 | 1.70 |
| Cs1–Cl4 | 3.489 | 4 | 0.073 | 1.78 | 1.71 |
| Cs3–Cl3 | 3.490 | 2 | 0.068 | 1.81 | 1.68 |
| Cs2–Cl6 | 3.505 | 4 | 0.071 | 1.79 | 1.72 |
| Cs3–Cl6 | 3.545 | 4 | 0.063 | 1.81 | 1.74 |
| Cs1–Cl5 | 3.557 | 4 | 0.065 | 1.81 | 1.74 |
| Cs2–Cl5 | 3.610 | 4 | 0.056 | 1.84 | 1.77 |
| Cs1–Cl9 | 3.638 | 4 | 0.054 | 1.86 | 1.78 |
| Cs2–Cl8 | 3.640 | 4 | 0.055 | 1.86 | 1.78 |
| Cs2–Cl1 | 3.643 | 4 | 0.054 | 1.86 | 1.79 |
| Cs4–Cl2 | 3.646 | 4 | 0.054 | 1.86 | 1.79 |
| Cs3–Cl3 | 3.653 | 4 | 0.054 | 1.86 | 1.79 |
| Cs1–Cl4 | 3.656 | 4 | 0.053 | 1.86 | 1.79 |
| Cs4–Cl7 | 3.687 | 4 | 0.050 | 1.88 | 1.81 |
| Cs3–Cl7 | 3.745 | 4 | 0.043 | 1.91 | 1.84 |
| Cs2–Cl3 | 3.808 | 2 | 0.040 | 1.94 | 1.87 |
| Cs4–Cl7 | 3.850 | 4 | 0.036 | 1.96 | 1.89 |
| Cs2–Cl8 | 4.068 | 2 | 0.024 | 2.03 | 2.03 |
| Cs3–Cl5 | 4.144 | 4 | 0.020 | 2.11 | 2.03 |
| Cs4–Cs4 | 3.662 | 1 | 0.066 | 1.83 | 1.83 |
| Cs1–Cs1 | 3.927 | 1 | 0.037 | 1.96 | 1.96 |
| Cs2–Sr1 | 4.399 | 2 | 0.018 | 2.33 | 2.07 |

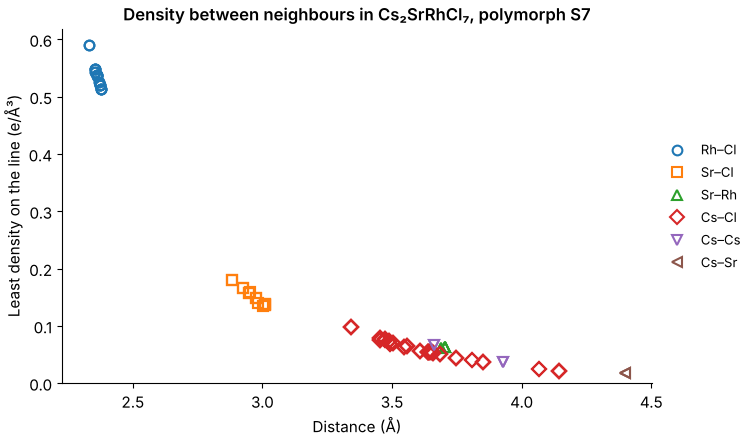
The least electron density on the straight line between each pair of neighbours, against their distance.

This is the density in e/Å³ along the densest contact of each pair of elements, against the share of the way from the first atom to the second.

| Share | Rh–Cl, 2.33 Å | Sr–Cl, 2.88 Å | Sr–Rh, 3.71 Å | Cs–Cl, 3.34 Å | Cs–Cs, 3.66 Å | Cs–Sr, 4.40 Å |
| --- | --- | --- | --- | --- | --- | --- |
| 0.15 | 17.2 | 8.55 | 3.78 | 10.9 | 7 | 3.04 |
| 0.20 | 9.18 | 3.49 | 1.86 | 2.89 | 2.08 | 1.21 |
| 0.25 | 5.06 | 2.03 | 0.8 | 1.4 | 1.09 | 0.571 |
| 0.30 | 2.5 | 1.08 | 0.316 | 0.796 | 0.589 | 0.246 |
| 0.35 | 1.28 | 0.549 | 0.133 | 0.433 | 0.301 | 0.102 |
| 0.40 | 0.777 | 0.291 | 0.0741 | 0.231 | 0.152 | 0.045 |
| 0.45 | 0.607 | 0.193 | 0.0626 | 0.132 | 0.0848 | 0.0247 |
| 0.50 | 0.603 | 0.186 | 0.0706 | 0.0985 | 0.0657 | 0.0187 |
| 0.55 | 0.7 | 0.243 | 0.0921 | 0.112 | 0.0848 | 0.0186 |
| 0.60 | 0.884 | 0.369 | 0.134 | 0.174 | 0.152 | 0.0236 |
| 0.65 | 1.16 | 0.588 | 0.224 | 0.306 | 0.301 | 0.0417 |
| 0.70 | 1.51 | 0.936 | 0.441 | 0.559 | 0.589 | 0.108 |
| 0.75 | 1.87 | 1.42 | 1.06 | 0.992 | 1.09 | 0.334 |
| 0.80 | 2.51 | 1.94 | 2.94 | 1.6 | 2.08 | 1.01 |
| 0.85 | 7.36 | 3.08 | 8.09 | 2.27 | 7 | 2.58 |

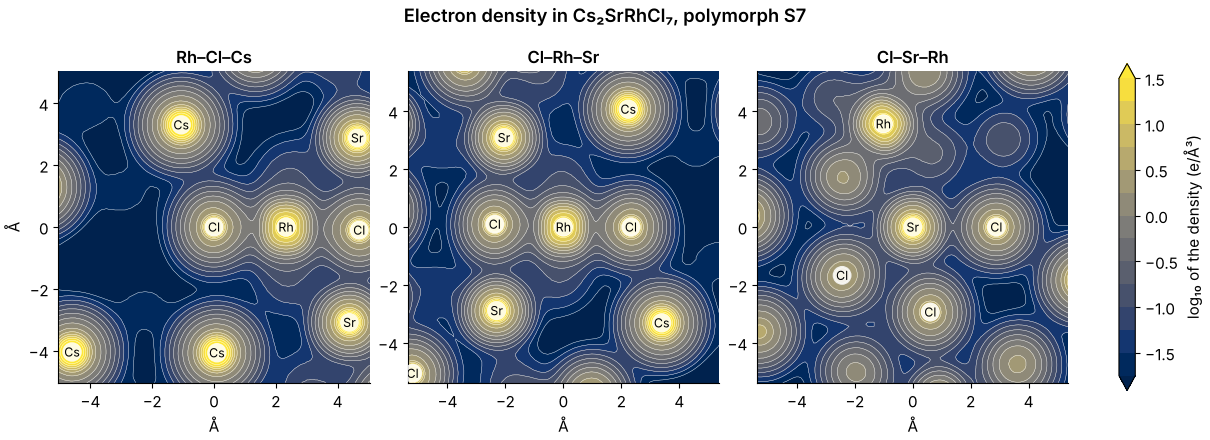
The density of all electrons in planes through Rh–Cl–Cs, Cl–Rh–Sr and Cl–Sr–Rh, with contours a quarter of a decade apart. Atoms within 0.35 Å of a plane are labelled.

The electron localisation function, ELF, is near 1 where electrons pair, 0.5 in a uniform gas, and near 0 between closed shells. It was found from the smooth valence orbitals on a grid of 48×84×90 points, so it is only qualitative near a nucleus, and means nothing inside the cores. These are its values along the same lines.

| Share | Rh–Cl | Sr–Cl | Sr–Rh | Cs–Cl | Cs–Cs | Cs–Sr |
| --- | --- | --- | --- | --- | --- | --- |
| 0.25 | 0.48 | 0.88 | 0.81 | 0.90 | 0.90 | 0.88 |
| 0.30 | 0.33 | 0.84 | 0.47 | 0.89 | 0.87 | 0.76 |
| 0.35 | 0.19 | 0.62 | 0.10 | 0.81 | 0.79 | 0.43 |
| 0.40 | 0.13 | 0.24 | 0.02 | 0.54 | 0.48 | 0.08 |
| 0.45 | 0.19 | 0.09 | 0.02 | 0.16 | 0.10 | 0.02 |
| 0.50 | 0.39 | 0.12 | 0.04 | 0.05 | 0.03 | 0.01 |
| 0.55 | 0.66 | 0.41 | 0.07 | 0.12 | 0.10 | 0.01 |
| 0.60 | 0.80 | 0.72 | 0.11 | 0.45 | 0.48 | 0.01 |
| 0.65 | 0.84 | 0.84 | 0.18 | 0.75 | 0.79 | 0.02 |
| 0.70 | 0.83 | 0.87 | 0.32 | 0.85 | 0.87 | 0.17 |
| 0.75 | 0.78 | 0.87 | 0.54 | 0.89 | 0.90 | 0.63 |

| Pair | Mean ELF where the density is least |
| --- | --- |
| Rh–Cl | 0.22 |
| Sr–Cl | 0.07 |
| Sr–Rh | 0.02 |
| Cs–Cl | 0.03 |
| Cs–Cs | 0.02 |
| Cs–Sr | 0.01 |

Its maxima above 0.6 that lie over 0.45 Å from every nucleus mark bonding pairs, lone pairs, or the closed outer shell of an anion or a cation. One this close to a heavy atom can lie inside its core. In a void with almost no density the function is unreliable. Those over 0.5 Å beyond the nearest atom's covalent radius aren't listed. This is the highest beside each site.

| Nearest site | ELF | Fractional position | Distance (Å) | Next nearest | Its distance (Å) |
| --- | --- | --- | --- | --- | --- |
| Cs3 | 0.91 | 0.688 0.107 0.367 | 0.89 | Cl6 | 2.85 |
| Cs4 | 0.91 | 0.458 0.798 0.900 | 0.90 | Cl4 | 2.86 |
| Cs1 | 0.91 | 0.396 0.381 0.844 | 0.88 | Cl4 | 2.99 |
| Cl1 | 0.91 | 0.979 0.464 0.378 | 0.80 | Rh2 | 2.71 |
| Cl7 | 0.91 | 0.417 0.964 0.233 | 0.83 | Rh1 | 2.73 |
| Cs2 | 0.91 | 0.646 0.679 0.511 | 0.89 | Cl8 | 2.86 |
| Cl2 | 0.91 | 0.062 0.905 0.956 | 0.74 | Rh1 | 2.66 |
| Cl8 | 0.91 | 0.708 0.393 0.478 | 0.80 | Rh2 | 2.69 |
| Cl5 | 0.91 | 0.396 0.786 0.367 | 0.81 | Rh2 | 2.77 |
| Cl6 | 0.91 | 0.042 0.762 0.667 | 0.74 | Rh1 | 2.64 |
| Cl9 | 0.90 | 0.042 0.452 0.867 | 0.81 | Rh2 | 2.67 |
| Cl3 | 0.90 | 0.208 0.119 0.433 | 0.81 | Rh1 | 2.67 |
| Sr2 | 0.89 | 0.958 0.214 0.900 | 0.72 | Cl4 | 2.56 |
| Sr1 | 0.89 | 0.042 0.381 0.156 | 0.70 | Cl9 | 2.39 |
| Cl4 | 0.89 | 0.688 0.631 0.000 | 0.77 | Cs1 | 2.84 |
| Rh1 | 0.79 | 0.062 0.083 0.256 | 0.58 | Cl6 | 2.07 |
| Rh2 | 0.78 | 0.146 0.571 0.300 | 0.55 | Cl9 | 2.04 |

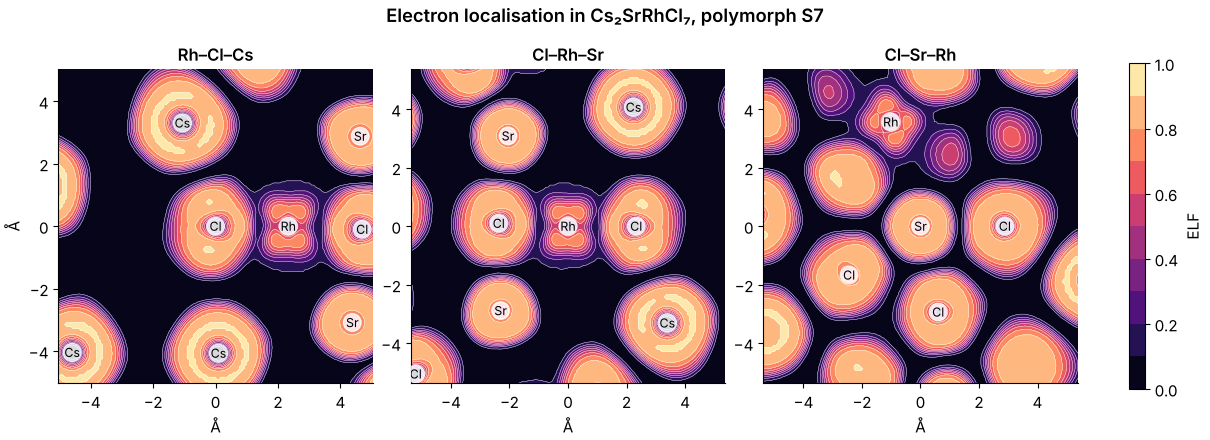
The electron localisation function of the valence electrons in planes through Rh–Cl–Cs, Cl–Rh–Sr and Cl–Sr–Rh. Atoms within 0.35 Å of a plane are labelled, and values inside their cores mean nothing. Any specks or ragged edges where the density is low are numerical noise.

VASP averages an electron's electrostatic energy in the smooth density over a small sphere round each nucleus. Between atoms of one element, a lower energy tends to bind the core electrons more tightly. It isn't a core level, which also feels exchange and correlation, and the true shape of the atom's own shells inside its sphere. So calculated core levels can split by more or less. These are VASP's values in eV, with the atoms in order of atomic number.

```
 average (electrostatic) potential at core
       1-151.1524       2-150.9477       3-150.8044       4-150.3500       5-151.1525
       6-151.0999       7-151.2130       8-151.1348       9-150.5844      10-150.3499
      11-151.1000      12-151.2149      13-151.2127      14-151.1351      15-151.1347
      16-151.2140      17-150.5852      18-150.3499      19-151.1349      20-151.2131
      21-151.1001      22-151.1526      23-150.8031      24-150.3498      25-151.2133
      26-150.9485      27-151.0997      28-151.1529      29 -62.6153      30 -62.8756
      31 -62.8756      32 -62.6152      33-103.5210      34-103.4516      35-103.4518
      36-103.5207      37 -75.1092      38 -74.8253      39 -75.2457      40 -75.2206
      41 -75.2207      42 -75.2454      43 -74.8252      44 -75.1091
```

| Site | Energy at the core (eV) | Below the element's mean (eV) | Madelung potential of the Bader charges (V) | Of the nominal charges (V) |
| --- | --- | --- | --- | --- |
| Cs1 | -75.109 | +0.01 | -5.98 | -7.50 |
| Cs2 | -74.825 | -0.27 | -6.77 | -8.41 |
| Cs3 | -75.246 | +0.15 | -6.49 | -8.21 |
| Cs4 | -75.221 | +0.12 | -5.73 | -7.29 |
| Sr1 | -62.615 | -0.13 | -11.07 | -13.96 |
| Sr2 | -62.876 | +0.13 | -11.34 | -14.06 |
| Rh1 | -103.521 | +0.03 | -10.11 | -23.81 |
| Rh2 | -103.452 | -0.03 | -9.75 | -23.59 |
| Cl1 | -151.153 | +0.19 | +5.01 | +9.86 |
| Cl2 | -150.948 | -0.01 | +5.35 | +10.77 |
| Cl3 | -150.804 | -0.16 | +4.47 | +9.11 |
| Cl4 | -150.350 | -0.61 | +7.13 | +7.98 |
| Cl5 | -151.100 | +0.14 | +5.12 | +10.05 |
| Cl6 | -151.213 | +0.25 | +4.97 | +9.82 |
| Cl7 | -151.135 | +0.17 | +5.19 | +10.10 |
| Cl8 | -150.585 | -0.38 | +3.19 | +7.87 |
| Cl9 | -151.214 | +0.25 | +5.95 | +11.15 |

The Madelung potentials are Ewald sums over point charges at the other nuclei. A higher one binds electrons more tightly, but it leaves out the atom's own charge and the shapes of its neighbours, so it need not follow small shifts. Their energy, E = ½ Σ qV, is -2.83 eV per atom with the Bader charges and -8.28 with the nominal ones.

## Thermal expansion and heat capacity of polymorph S7

The phonons here are calculated in the learned interatomic potential that was used for the structure search.

A harmonic crystal doesn't expand. A real one does because its frequencies change with strain, so that straining it can lower the phonons' free energy at the cost of some elastic energy. Two routes are taken. The first expands to first order about the static structure, which gives every direction. The second finds the least of the free energy over several volumes, which also gives the bulk modulus against temperature, but it keeps the static shape of the cell at each volume. Neither includes the change of frequency that the phonons' own amplitudes bring.

### Polymorph S7

The structure (C2/m, 44 atoms) was taken from DFT and relaxed again in the learned potential, since phonons need a structure at rest in the forces that are used. Its volume went from 29.415 to 29.029 Å³ per atom, a change of −1.3%, and the furthest that an atom moved within the cell was 0.032 Å. The conventional cell is then a = 27.188, b = 7.227 and c = 13.418 Å, with α = 90.0°, β = 104.3° and γ = 90.0°.

The force constants come from moving each of the 44 atoms of the primitive cell by ±0.02 Å along three axes, in a supercell of 264 atoms whose shortest repeat is 19.8 Å. On a mesh of 12×6×6 wave vectors, which avoids Γ, the frequencies reach 10.57 THz and average 4.62 THz. The lowest is 0.12 THz, so none is imaginary.

The mesh's modes are spread as follows, per atom of the crystal. Each mode is divided among the elements by their shares of its kinetic energy.

| Frequency (THz) | All | Cl | Sr | Rh | Cs |
| --- | --- | --- | --- | --- | --- |
| 0.00 to 0.35 | 0.0035 | 0.0012 | 0.0004 | 0.0005 | 0.0014 |
| 0.35 to 0.70 | 0.0301 | 0.0093 | 0.0028 | 0.0036 | 0.0144 |
| 0.70 to 1.06 | 0.1098 | 0.0290 | 0.0082 | 0.0106 | 0.0620 |
| 1.06 to 1.41 | 0.1711 | 0.0363 | 0.0096 | 0.0129 | 0.1122 |
| 1.41 to 1.76 | 0.2075 | 0.0504 | 0.0142 | 0.0152 | 0.1276 |
| 1.76 to 2.11 | 0.1950 | 0.0515 | 0.0202 | 0.0162 | 0.1071 |
| 2.11 to 2.47 | 0.1842 | 0.0790 | 0.0181 | 0.0179 | 0.0693 |
| 2.47 to 2.82 | 0.0952 | 0.0470 | 0.0166 | 0.0093 | 0.0223 |
| 2.82 to 3.17 | 0.1378 | 0.0897 | 0.0288 | 0.0090 | 0.0104 |
| 3.17 to 3.52 | 0.0956 | 0.0564 | 0.0279 | 0.0069 | 0.0045 |
| 3.52 to 3.88 | 0.0824 | 0.0492 | 0.0274 | 0.0034 | 0.0024 |
| 3.88 to 4.23 | 0.1215 | 0.0906 | 0.0237 | 0.0036 | 0.0036 |
| 4.23 to 4.58 | 0.1552 | 0.1407 | 0.0082 | 0.0028 | 0.0034 |
| 4.58 to 4.93 | 0.0928 | 0.0837 | 0.0049 | 0.0033 | 0.0008 |
| 4.93 to 5.29 | 0.1818 | 0.1627 | 0.0131 | 0.0050 | 0.0010 |
| 5.29 to 5.64 | 0.1956 | 0.1799 | 0.0058 | 0.0083 | 0.0016 |
| 5.64 to 5.99 | 0.1548 | 0.1361 | 0.0128 | 0.0050 | 0.0009 |
| 5.99 to 6.34 | 0.1147 | 0.0988 | 0.0138 | 0.0019 | 0.0002 |
| 6.34 to 6.70 | 0.0577 | 0.0469 | 0.0095 | 0.0012 | 0.0001 |
| 6.70 to 7.05 | 0.0682 | 0.0609 | 0.0057 | 0.0016 | 0.0001 |
| 8.10 to 8.46 | 0.0671 | 0.0658 | 0.0000 | 0.0013 | 0.0000 |
| 8.46 to 8.81 | 0.1147 | 0.1124 | 0.0001 | 0.0022 | 0.0000 |
| 8.81 to 9.16 | 0.0446 | 0.0416 | 0.0000 | 0.0030 | 0.0000 |
| 9.16 to 9.51 | 0.0726 | 0.0579 | 0.0001 | 0.0147 | 0.0000 |
| 9.51 to 9.87 | 0.1573 | 0.0831 | 0.0004 | 0.0737 | 0.0000 |
| 9.87 to 10.22 | 0.0437 | 0.0232 | 0.0002 | 0.0202 | 0.0000 |
| 10.22 to 10.57 | 0.0455 | 0.0259 | 0.0001 | 0.0195 | 0.0000 |

#### Heat capacity and entropy

With x = hν/kT, a mode adds k·x²eˣ/(eˣ − 1)² to the heat capacity, k[x/(eˣ − 1) − ln(1 − e⁻ˣ)] to the entropy, and hν/2 + kT ln(1 − e⁻ˣ) to the free energy. These are averaged over the mesh, and given per atom. The mean square frequency is 28.95 THz², which corresponds to a Debye temperature of (h/k)·√(5⟨ν²⟩/3) = 333 K.

| T (K) | Free energy (meV) | Energy (meV) | Entropy (k) | Cv (k) | Cv (J/(g K)) |
| --- | --- | --- | --- | --- | --- |
| 0 | 28.69 | 28.69 | 0.0000 | 0.0000 | 0.0000 |
| 30 | 28.40 | 29.30 | 0.3471 | 0.6319 | 0.0820 |
| 40 | 28.01 | 29.96 | 0.5660 | 0.8991 | 0.1167 |
| 50 | 27.42 | 30.84 | 0.7934 | 1.1439 | 0.1485 |
| 75 | 25.10 | 33.88 | 1.3579 | 1.6487 | 0.2140 |
| 100 | 21.60 | 37.84 | 1.8846 | 2.0091 | 0.2608 |
| 125 | 17.02 | 42.45 | 2.3615 | 2.2593 | 0.2933 |
| 150 | 11.46 | 47.52 | 2.7898 | 2.4332 | 0.3159 |
| 200 | −2.19 | 58.51 | 3.5220 | 2.6449 | 0.3434 |
| 250 | −18.71 | 70.18 | 4.1258 | 2.7600 | 0.3583 |
| 300 | −37.61 | 82.23 | 4.6355 | 2.8281 | 0.3672 |
| 350 | −58.55 | 94.51 | 5.0749 | 2.8712 | 0.3728 |
| 400 | −81.27 | 106.95 | 5.4603 | 2.9002 | 0.3765 |
| 450 | −105.54 | 119.49 | 5.8032 | 2.9204 | 0.3791 |
| 500 | −131.22 | 132.11 | 6.1117 | 2.9351 | 0.3811 |
| 600 | −186.27 | 157.49 | 6.6487 | 2.9546 | 0.3836 |
| 700 | −245.58 | 183.01 | 7.1051 | 2.9665 | 0.3851 |
| 800 | −308.55 | 208.60 | 7.5017 | 2.9742 | 0.3861 |
| 900 | −374.74 | 234.26 | 7.8524 | 2.9796 | 0.3868 |
| 1000 | −443.78 | 259.95 | 8.1665 | 2.9834 | 0.3873 |

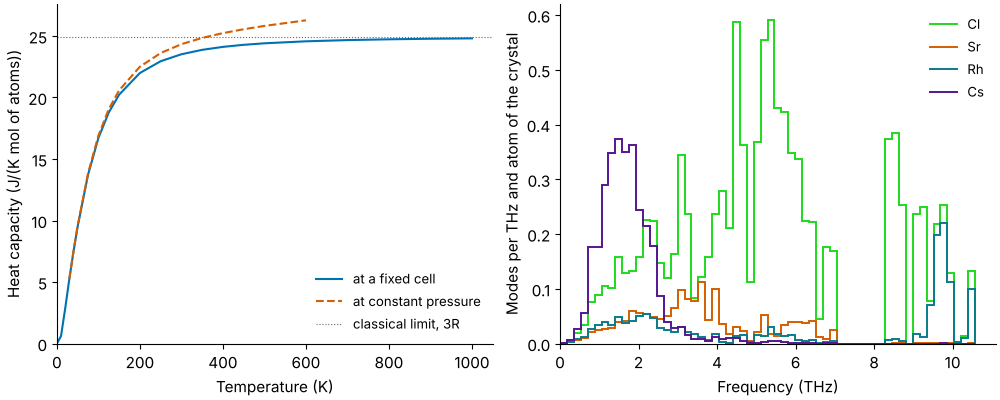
The lattice's heat capacity in S7 (left), and the density of the phonons from which it comes, divided among the elements by their shares of each mode's kinetic energy (right). The curve at constant pressure ends before the strain from warming passes 1.7% in the mean or 3% in one direction.

#### Stiffness

The cell was strained by ±0.6% in each of the six Voigt directions, with shears as engineering strains, and its atoms were relaxed each time. x, y and z are the Cartesian axes in which the conventional cell's unit vectors are a = (1.000, 0.000, 0.000), b = (0.000, 1.000, 0.000), c = (−0.247, 0.000, 0.969). Stresses are in GPa, and positive in tension.

| Strain | xx | yy | zz | yz | xz | xy | Energy (meV/atom) | Largest shift (Å) |
| --- | --- | --- | --- | --- | --- | --- | --- | --- |
| +xx | 0.173 | 0.073 | 0.081 | 0.000 | −0.004 | 0.000 | 0.097 | 0.023 |
| −xx | −0.181 | −0.078 | −0.087 | 0.000 | 0.003 | 0.000 | 0.100 | 0.022 |
| +yy | 0.074 | 0.177 | 0.056 | 0.000 | −0.007 | 0.000 | 0.100 | 0.009 |
| −yy | −0.077 | −0.189 | −0.058 | 0.000 | 0.007 | 0.000 | 0.104 | 0.009 |
| +zz | 0.082 | 0.056 | 0.223 | 0.000 | −0.013 | 0.000 | 0.124 | 0.036 |
| −zz | −0.085 | −0.058 | −0.231 | 0.000 | 0.013 | 0.000 | 0.127 | 0.037 |
| +yz | −0.001 | 0.000 | −0.001 | 0.027 | 0.000 | −0.016 | 0.017 | 0.025 |
| −yz | −0.001 | 0.000 | −0.001 | −0.027 | 0.000 | 0.016 | 0.017 | 0.025 |
| +xz | −0.004 | −0.007 | −0.013 | 0.000 | 0.064 | 0.000 | 0.037 | 0.015 |
| −xz | 0.003 | 0.006 | 0.012 | 0.000 | −0.064 | 0.000 | 0.037 | 0.015 |
| +xy | −0.001 | −0.001 | −0.001 | −0.016 | 0.000 | 0.062 | 0.036 | 0.011 |
| −xy | −0.001 | −0.001 | −0.001 | 0.016 | 0.000 | −0.062 | 0.036 | 0.011 |

Each column of the stiffness is the difference between two such stresses over 0.012. So C₁₁ = (0.173 − (−0.181))/0.012 = 29.5 GPa. Making the matrix symmetric and giving it the relaxed structure's symmetry changes no entry by more than 0.1 GPa.

| C (GPa) | xx | yy | zz | yz | xz | xy |
| --- | --- | --- | --- | --- | --- | --- |
| xx | 29.5 | 12.5 | 14.0 | 0.0 | −0.6 | 0.0 |
| yy | 12.5 | 30.5 | 9.5 | 0.0 | −1.2 | 0.0 |
| zz | 14.0 | 9.5 | 37.8 | 0.0 | −2.1 | 0.0 |
| yz | 0.0 | 0.0 | 0.0 | 4.4 | 0.0 | −2.7 |
| xz | −0.6 | −1.2 | −2.1 | 0.0 | 10.6 | 0.0 |
| xy | 0.0 | 0.0 | 0.0 | −2.7 | 0.0 | 10.4 |

Its least eigenvalue is 3.4 GPa, so it resists every strain. Its inverse is the compliance S, and one over the sum of S's upper left nine entries is the static bulk modulus under even pressure, 18.6 GPa.

#### Grüneisen parameters

The force constants were calculated again in each of the twelve strained cells. A mode with eigenvector e and angular frequency ω then has γᵢ = −⟨e|∂D/∂εᵢ|e⟩/(2ω²) = −∂ln ω/∂εᵢ, where D is the dynamical matrix, and its volume parameter is the mean of γ along x, y and z. The optical modes at Γ are these. Each tensor is given the relaxed structure's symmetry, since a supercell can have less. Modes within 0.005 THz share their mean. No separate long-range electric term is added to the phonons, so the splitting of longitudinal from transverse optical modes is missing at Γ and rough near it.

| Mode | THz | Mostly | γ xx | γ yy | γ zz | γ volume |
| --- | --- | --- | --- | --- | --- | --- |
| 4 | 0.65 | Cs 72% | 3.97 | 0.50 | 3.12 | 2.53 |
| 5 | 0.80 | Cs 60% | 2.28 | 0.61 | 0.25 | 1.04 |
| 6 | 0.88 | Cs 47% | 3.38 | 1.16 | 2.73 | 2.42 |
| 7 | 1.03 | Cs 38% | 3.53 | 1.77 | 2.57 | 2.62 |
| 8 | 1.11 | Cs 61% | 5.13 | 2.45 | 2.36 | 3.31 |
| 9 | 1.13 | Cs 58% | 2.21 | 1.88 | 1.08 | 1.72 |
| 10 | 1.20 | Cs 52% | 2.66 | 1.40 | 2.20 | 2.09 |
| 11 | 1.21 | Cs 84% | 2.18 | 1.62 | 1.82 | 1.88 |
| 12 | 1.25 | Cs 74% | 3.62 | 2.02 | 2.63 | 2.76 |
| 13 | 1.34 | Cs 93% | 3.41 | 1.58 | 2.28 | 2.42 |
| 14 | 1.36 | Cs 81% | 1.63 | 2.29 | 0.95 | 1.62 |
| 15 | 1.37 | Cs 69% | 2.69 | 2.47 | 1.86 | 2.34 |
| 16 | 1.44 | Cs 46% | 3.80 | 1.98 | 4.89 | 3.56 |
| 17 | 1.52 | Cs 48% | 1.93 | 1.37 | 1.97 | 1.76 |
| 18 | 1.56 | Cs 78% | 1.86 | 1.80 | 2.27 | 1.97 |
| 19 | 1.62 | Cl 38% | 3.31 | 1.94 | 2.92 | 2.72 |
| 20 | 1.64 | Cs 88% | 1.87 | 3.78 | 0.80 | 2.15 |
| 21 | 1.67 | Cs 92% | 1.26 | 4.42 | 1.05 | 2.24 |
| 22 | 1.70 | Cs 84% | 4.03 | 1.91 | 1.19 | 2.38 |
| 23 | 1.72 | Cs 78% | 2.23 | 2.21 | 1.67 | 2.04 |
| 24 | 1.80 | Cl 41% | 1.21 | 4.24 | 1.10 | 2.18 |
| 25 | 1.81 | Cs 55% | 2.08 | 1.45 | 2.36 | 1.96 |
| 26 | 1.92 | Cl 38% | 1.73 | 2.50 | 1.98 | 2.07 |
| 27 | 1.93 | Cs 56% | 1.73 | 2.50 | 1.98 | 2.07 |
| 28 | 1.94 | Cs 73% | 2.54 | 1.35 | 1.20 | 1.70 |
| 29 | 2.04 | Cs 71% | 1.82 | 1.58 | 1.44 | 1.61 |
| 30 | 2.06 | Cl 40% | 0.76 | 3.62 | 0.36 | 1.58 |
| 31 | 2.07 | Cl 49% | 1.21 | 4.37 | 0.69 | 2.09 |
| 32 | 2.12 | Cs 59% | 2.85 | 1.35 | 0.90 | 1.70 |
| 33 | 2.16 | Cl 64% | 2.06 | 3.32 | 1.04 | 2.14 |
| 34 | 2.17 | Cs 60% | 2.06 | 3.32 | 1.04 | 2.14 |
| 35 | 2.18 | Cl 40% | 1.49 | 4.44 | 1.19 | 2.37 |
| 36 | 2.26 | Cl 52% | 1.08 | 3.52 | 0.96 | 1.85 |
| 37 | 2.28 | Cl 61% | 1.10 | 4.15 | 1.48 | 2.25 |
| 38 | 2.29 | Cs 58% | 1.53 | 1.57 | 0.46 | 1.19 |
| 39 | 2.44 | Cs 46% | 2.12 | 1.20 | 1.62 | 1.65 |
| 40 | 2.45 | Cl 57% | 1.10 | 3.74 | 1.14 | 1.99 |
| 41 | 2.49 | Cs 75% | 2.05 | 2.19 | 2.03 | 2.09 |
| 42 | 2.52 | Cl 82% | 2.31 | 2.66 | 1.51 | 2.16 |
| 43 | 2.64 | Cl 48% | 1.79 | 1.05 | 1.35 | 1.40 |
| 44 | 2.69 | Cl 46% | 1.04 | 0.91 | 1.62 | 1.19 |
| 45 | 2.91 | Cl 50% | 1.56 | 0.79 | 0.87 | 1.07 |
| 46 | 3.01 | Cl 86% | 2.21 | 2.19 | −0.12 | 1.43 |
| 47 | 3.04 | Cl 44% | 1.37 | 0.79 | 1.57 | 1.24 |
| 48 | 3.05 | Cl 88% | 2.65 | 1.94 | −0.10 | 1.49 |
| 49 | 3.10 | Cl 66% | 1.04 | 1.05 | 0.87 | 0.99 |
| 50 | 3.10 | Cl 69% | 1.04 | 1.05 | 0.87 | 0.99 |
| 51 | 3.17 | Cl 64% | 1.69 | 1.11 | 1.57 | 1.46 |
| 52 | 3.18 | Cl 81% | 1.58 | 0.87 | 1.85 | 1.43 |
| 53 | 3.43 | Cl 48% | 0.41 | 0.66 | 2.15 | 1.07 |
| 54 | 3.43 | Sr 58% | 0.41 | 0.66 | 2.15 | 1.07 |
| 55 | 3.54 | Sr 58% | 1.13 | 0.69 | 2.23 | 1.35 |
| 56 | 3.60 | Cl 55% | 1.01 | 0.69 | 1.65 | 1.12 |
| 57 | 3.72 | Cl 97% | 1.77 | 1.04 | 2.16 | 1.66 |
| 58 | 3.77 | Sr 55% | 0.52 | 0.41 | 1.02 | 0.65 |
| 59 | 3.85 | Cl 92% | 2.05 | 1.32 | 2.05 | 1.81 |
| 60 | 3.88 | Cl 92% | 1.68 | 0.82 | 1.77 | 1.42 |
| 61 | 4.04 | Sr 52% | 0.67 | 0.55 | 0.86 | 0.69 |
| 62 | 4.07 | Cl 89% | 1.69 | 1.13 | 1.79 | 1.54 |
| 63 | 4.19 | Cl 98% | 0.44 | 1.18 | 0.95 | 0.86 |
| 64 | 4.24 | Cl 81% | 1.54 | 1.25 | 1.74 | 1.51 |
| 65 | 4.32 | Cl 98% | 0.74 | 1.12 | 1.03 | 0.96 |
| 66 | 4.44 | Cl 97% | 0.73 | 1.61 | 0.11 | 0.81 |
| 67 | 4.46 | Cl 96% | 0.81 | 1.44 | 0.34 | 0.86 |
| 68 | 4.47 | Cl 89% | 0.67 | 0.35 | 0.53 | 0.52 |
| 69 | 4.50 | Cl 93% | 0.84 | 1.23 | 0.48 | 0.85 |
| 70 | 4.51 | Cl 93% | 0.83 | 1.21 | 0.51 | 0.85 |
| 71 | 4.56 | Cl 77% | 1.32 | 1.17 | 1.28 | 1.25 |
| 72 | 4.59 | Cl 87% | 0.91 | 0.35 | 0.52 | 0.60 |
| 73 | 4.70 | Cl 91% | 0.57 | 1.39 | 0.84 | 0.94 |
| 74 | 4.72 | Cl 92% | 0.41 | 1.40 | 0.84 | 0.88 |
| 75 | 5.05 | Cl 93% | 0.60 | 0.35 | 0.12 | 0.36 |
| 76 | 5.08 | Cl 94% | 1.60 | 0.89 | 0.24 | 0.91 |
| 77 | 5.08 | Cl 90% | 0.49 | 0.31 | 0.30 | 0.37 |
| 78 | 5.11 | Cl 89% | 0.72 | 1.13 | 1.10 | 0.98 |
| 79 | 5.13 | Cl 81% | 1.42 | 0.87 | 0.32 | 0.87 |
| 80 | 5.15 | Cl 92% | 1.41 | 1.05 | 0.12 | 0.86 |
| 81 | 5.18 | Cl 79% | 1.23 | 0.94 | 0.13 | 0.77 |
| 82 | 5.23 | Cl 94% | 0.40 | 0.40 | 1.02 | 0.61 |
| 83 | 5.31 | Cl 88% | 0.88 | 0.77 | 0.02 | 0.56 |
| 84 | 5.31 | Cl 89% | 0.27 | 0.43 | 0.91 | 0.53 |
| 85 | 5.35 | Cl 90% | 0.45 | 0.80 | 0.05 | 0.43 |
| 86 | 5.37 | Cl 93% | 0.60 | 0.92 | 0.21 | 0.58 |
| 87 | 5.41 | Cl 95% | 0.94 | 0.65 | 0.63 | 0.74 |
| 88 | 5.45 | Cl 97% | 1.15 | 0.79 | 0.74 | 0.89 |
| 89 | 5.55 | Cl 92% | 0.58 | 0.54 | 0.74 | 0.62 |
| 90 | 5.56 | Cl 90% | 0.61 | 1.11 | 0.76 | 0.83 |
| 91 | 5.68 | Cl 90% | 0.77 | 0.81 | 0.54 | 0.71 |
| 92 | 5.69 | Cl 96% | 0.91 | 0.81 | 0.91 | 0.88 |
| 93 | 5.70 | Cl 84% | 1.04 | 0.71 | 1.09 | 0.95 |
| 94 | 5.76 | Cl 81% | 1.23 | 0.72 | 1.11 | 1.02 |
| 95 | 5.84 | Cl 86% | 0.97 | 1.02 | 0.83 | 0.94 |
| 96 | 5.94 | Cl 86% | 1.08 | 0.95 | 0.86 | 0.96 |
| 97 | 5.96 | Cl 90% | 0.81 | 0.32 | 2.08 | 1.07 |
| 98 | 5.97 | Cl 88% | 0.85 | 0.34 | 2.08 | 1.09 |
| 99 | 6.13 | Cl 88% | 0.30 | 0.81 | 1.93 | 1.02 |
| 100 | 6.16 | Cl 95% | 0.50 | 0.87 | 1.44 | 0.94 |
| 101 | 6.21 | Cl 88% | 0.89 | 0.97 | 0.52 | 0.79 |
| 102 | 6.34 | Cl 82% | 0.64 | 0.75 | 1.45 | 0.95 |
| 103 | 6.43 | Cl 85% | 0.93 | 0.76 | 0.74 | 0.81 |
| 104 | 6.52 | Cl 81% | 0.90 | 1.01 | 1.03 | 0.98 |
| 105 | 6.53 | Cl 78% | 1.32 | 1.47 | 0.64 | 1.14 |
| 106 | 6.83 | Cl 95% | 0.41 | 0.30 | 2.27 | 0.99 |
| 107 | 6.89 | Cl 88% | 0.58 | 0.35 | 2.52 | 1.15 |
| 108 | 6.92 | Cl 83% | 0.42 | 0.28 | 2.27 | 0.99 |
| 109 | 8.33 | Cl 98% | 0.06 | 0.16 | 0.17 | 0.13 |
| 110 | 8.33 | Cl 98% | 0.06 | 0.16 | 0.17 | 0.13 |
| 111 | 8.45 | Cl 97% | 0.03 | 0.13 | 0.24 | 0.13 |
| 112 | 8.45 | Cl 97% | 0.03 | 0.13 | 0.24 | 0.13 |
| 113 | 8.57 | Cl 99% | 0.33 | 0.27 | 0.37 | 0.32 |
| 114 | 8.57 | Cl 98% | 0.33 | 0.27 | 0.37 | 0.32 |
| 115 | 8.67 | Cl 99% | 0.16 | 0.17 | 0.19 | 0.18 |
| 116 | 8.69 | Cl 98% | 0.27 | 0.19 | 0.24 | 0.23 |
| 117 | 9.13 | Cl 94% | 0.41 | 0.20 | 0.33 | 0.31 |
| 118 | 9.15 | Cl 94% | 0.43 | 0.23 | 0.39 | 0.35 |
| 119 | 9.17 | Cl 95% | 0.29 | 0.13 | 0.08 | 0.17 |
| 120 | 9.22 | Cl 96% | 0.38 | 0.15 | 0.11 | 0.21 |
| 121 | 9.45 | Rh 50% | 0.15 | 0.19 | 0.25 | 0.20 |
| 122 | 9.47 | Rh 50% | 0.16 | 0.19 | 0.25 | 0.20 |
| 123 | 9.54 | Cl 54% | 0.13 | 0.24 | 0.41 | 0.26 |
| 124 | 9.58 | Cl 52% | 0.18 | 0.24 | 0.39 | 0.27 |
| 125 | 9.73 | Cl 53% | 0.16 | 0.16 | 0.39 | 0.24 |
| 126 | 9.74 | Cl 51% | 0.19 | 0.19 | 0.42 | 0.27 |
| 127 | 9.75 | Cl 53% | 0.18 | 0.16 | 0.38 | 0.24 |
| 128 | 9.88 | Cl 54% | 0.08 | 0.22 | 0.41 | 0.24 |
| 129 | 9.92 | Cl 55% | 0.14 | 0.24 | 0.41 | 0.26 |
| 130 | 9.96 | Cl 52% | 0.24 | 0.19 | 0.45 | 0.30 |
| 131 | 10.42 | Cl 57% | 0.57 | 0.25 | 0.43 | 0.42 |
| 132 | 10.48 | Cl 57% | 0.54 | 0.23 | 0.37 | 0.38 |

Over the whole mesh, with the branches numbered by frequency at each wave vector:

| Branch | Range (THz) | Mean γ | Its standard deviation | Heat capacity at 300 K (k) | Mostly |
| --- | --- | --- | --- | --- | --- |
| 1 | 0.12 to 0.85 | 1.87 | 0.74 | 0.999 | Cs 51% |
| 2 | 0.16 to 0.87 | 2.02 | 0.43 | 0.999 | Cs 54% |
| 3 | 0.26 to 1.00 | 2.30 | 0.54 | 0.999 | Cs 54% |
| 4 | 0.65 to 1.05 | 2.35 | 0.56 | 0.998 | Cs 59% |
| 5 | 0.72 to 1.09 | 2.05 | 0.51 | 0.998 | Cs 58% |
| 6 | 0.82 to 1.12 | 2.36 | 0.34 | 0.998 | Cs 58% |
| 7 | 0.91 to 1.19 | 2.32 | 0.28 | 0.998 | Cs 55% |
| 8 | 0.95 to 1.22 | 2.44 | 0.29 | 0.997 | Cs 58% |
| 9 | 1.01 to 1.25 | 2.42 | 0.32 | 0.997 | Cs 60% |
| 10 | 1.07 to 1.29 | 2.38 | 0.34 | 0.997 | Cs 65% |
| 11 | 1.18 to 1.35 | 2.43 | 0.31 | 0.997 | Cs 65% |
| 12 | 1.24 to 1.39 | 2.40 | 0.23 | 0.996 | Cs 70% |
| 13 | 1.30 to 1.43 | 2.40 | 0.31 | 0.996 | Cs 69% |
| 14 | 1.34 to 1.46 | 2.31 | 0.28 | 0.996 | Cs 68% |
| 15 | 1.36 to 1.50 | 2.30 | 0.26 | 0.996 | Cs 67% |
| 16 | 1.44 to 1.52 | 2.51 | 0.35 | 0.995 | Cs 62% |
| 17 | 1.47 to 1.54 | 2.37 | 0.32 | 0.995 | Cs 58% |
| 18 | 1.51 to 1.59 | 2.30 | 0.31 | 0.995 | Cs 58% |
| 19 | 1.54 to 1.64 | 2.26 | 0.24 | 0.995 | Cs 57% |
| 20 | 1.56 to 1.67 | 2.19 | 0.21 | 0.994 | Cs 61% |
| 21 | 1.61 to 1.70 | 2.11 | 0.15 | 0.994 | Cs 64% |
| 22 | 1.64 to 1.75 | 2.09 | 0.15 | 0.994 | Cs 63% |
| 23 | 1.69 to 1.79 | 2.09 | 0.18 | 0.994 | Cs 64% |
| 24 | 1.74 to 1.84 | 2.07 | 0.15 | 0.993 | Cs 62% |
| 25 | 1.78 to 1.89 | 2.06 | 0.13 | 0.993 | Cs 66% |
| 26 | 1.81 to 1.92 | 2.02 | 0.14 | 0.993 | Cs 61% |
| 27 | 1.83 to 1.96 | 2.01 | 0.15 | 0.992 | Cs 56% |
| 28 | 1.87 to 2.01 | 2.04 | 0.18 | 0.992 | Cs 55% |
| 29 | 1.91 to 2.04 | 1.98 | 0.21 | 0.992 | Cs 50% |
| 30 | 1.98 to 2.08 | 1.96 | 0.21 | 0.991 | Cs 45% |
| 31 | 2.00 to 2.11 | 1.98 | 0.17 | 0.991 | Cs 50% |
| 32 | 2.07 to 2.16 | 1.93 | 0.16 | 0.991 | Cs 45% |
| 33 | 2.10 to 2.22 | 1.78 | 0.18 | 0.990 | Cs 40% |
| 34 | 2.13 to 2.28 | 1.89 | 0.29 | 0.990 | Cl 41% |
| 35 | 2.19 to 2.30 | 1.96 | 0.30 | 0.989 | Cl 44% |
| 36 | 2.24 to 2.34 | 1.94 | 0.25 | 0.989 | Cl 43% |
| 37 | 2.26 to 2.38 | 2.02 | 0.27 | 0.989 | Cl 43% |
| 38 | 2.30 to 2.42 | 2.03 | 0.35 | 0.988 | Cl 47% |
| 39 | 2.32 to 2.47 | 2.03 | 0.41 | 0.988 | Cl 51% |
| 40 | 2.34 to 2.54 | 1.77 | 0.17 | 0.987 | Cl 43% |
| 41 | 2.43 to 2.62 | 1.66 | 0.20 | 0.986 | Cl 39% |
| 42 | 2.48 to 2.68 | 1.57 | 0.26 | 0.986 | Cl 52% |
| 43 | 2.55 to 2.78 | 1.57 | 0.22 | 0.985 | Cl 54% |
| 44 | 2.65 to 2.86 | 1.33 | 0.25 | 0.984 | Cl 51% |
| 45 | 2.85 to 2.97 | 1.34 | 0.12 | 0.982 | Cl 58% |
| 46 | 2.92 to 3.03 | 1.39 | 0.12 | 0.981 | Cl 60% |
| 47 | 2.95 to 3.09 | 1.40 | 0.10 | 0.981 | Cl 66% |
| 48 | 2.98 to 3.14 | 1.39 | 0.11 | 0.980 | Cl 70% |
| 49 | 3.09 to 3.16 | 1.26 | 0.22 | 0.979 | Cl 68% |
| 50 | 3.11 to 3.21 | 1.27 | 0.23 | 0.979 | Cl 73% |
| 51 | 3.14 to 3.29 | 1.02 | 0.14 | 0.978 | Cl 70% |
| 52 | 3.17 to 3.32 | 1.20 | 0.22 | 0.978 | Cl 68% |
| 53 | 3.30 to 3.43 | 1.24 | 0.14 | 0.976 | Cl 54% |
| 54 | 3.41 to 3.51 | 1.00 | 0.11 | 0.975 | Cl 44% |
| 55 | 3.52 to 3.66 | 1.02 | 0.11 | 0.973 | Cl 47% |
| 56 | 3.55 to 3.69 | 1.14 | 0.15 | 0.973 | Cl 47% |
| 57 | 3.68 to 3.90 | 1.34 | 0.39 | 0.970 | Cl 73% |
| 58 | 3.76 to 3.93 | 1.26 | 0.41 | 0.969 | Cl 66% |
| 59 | 3.85 to 3.95 | 1.30 | 0.36 | 0.968 | Cl 69% |
| 60 | 3.89 to 4.02 | 1.35 | 0.34 | 0.967 | Cl 73% |
| 61 | 3.94 to 4.15 | 1.16 | 0.29 | 0.966 | Cl 65% |
| 62 | 4.06 to 4.16 | 1.42 | 0.14 | 0.965 | Cl 83% |
| 63 | 4.15 to 4.22 | 1.02 | 0.17 | 0.963 | Cl 91% |
| 64 | 4.20 to 4.33 | 1.28 | 0.13 | 0.962 | Cl 87% |
| 65 | 4.26 to 4.42 | 1.16 | 0.12 | 0.961 | Cl 89% |
| 66 | 4.41 to 4.46 | 0.99 | 0.14 | 0.959 | Cl 93% |
| 67 | 4.42 to 4.48 | 0.69 | 0.15 | 0.959 | Cl 91% |
| 68 | 4.47 to 4.53 | 0.79 | 0.14 | 0.958 | Cl 92% |
| 69 | 4.48 to 4.54 | 0.85 | 0.10 | 0.958 | Cl 92% |
| 70 | 4.52 to 4.63 | 0.77 | 0.17 | 0.957 | Cl 88% |
| 71 | 4.53 to 4.71 | 0.94 | 0.11 | 0.956 | Cl 92% |
| 72 | 4.59 to 4.74 | 0.85 | 0.18 | 0.955 | Cl 88% |
| 73 | 4.70 to 4.79 | 0.94 | 0.01 | 0.953 | Cl 90% |
| 74 | 4.71 to 4.82 | 0.90 | 0.01 | 0.953 | Cl 93% |
| 75 | 4.97 to 5.05 | 0.57 | 0.17 | 0.948 | Cl 89% |
| 76 | 5.03 to 5.09 | 0.61 | 0.18 | 0.947 | Cl 93% |
| 77 | 5.04 to 5.11 | 0.49 | 0.17 | 0.947 | Cl 90% |
| 78 | 5.09 to 5.16 | 0.75 | 0.12 | 0.946 | Cl 92% |
| 79 | 5.12 to 5.18 | 0.75 | 0.09 | 0.945 | Cl 88% |
| 80 | 5.15 to 5.20 | 0.79 | 0.04 | 0.945 | Cl 87% |
| 81 | 5.15 to 5.26 | 0.76 | 0.10 | 0.944 | Cl 89% |
| 82 | 5.21 to 5.27 | 0.62 | 0.03 | 0.943 | Cl 89% |
| 83 | 5.29 to 5.34 | 0.56 | 0.05 | 0.942 | Cl 89% |
| 84 | 5.31 to 5.41 | 0.53 | 0.07 | 0.941 | Cl 91% |
| 85 | 5.35 to 5.43 | 0.58 | 0.08 | 0.940 | Cl 93% |
| 86 | 5.36 to 5.46 | 0.64 | 0.07 | 0.940 | Cl 93% |
| 87 | 5.41 to 5.47 | 0.73 | 0.05 | 0.939 | Cl 94% |
| 88 | 5.45 to 5.49 | 0.80 | 0.05 | 0.939 | Cl 94% |
| 89 | 5.49 to 5.59 | 0.78 | 0.06 | 0.937 | Cl 91% |
| 90 | 5.54 to 5.62 | 0.71 | 0.05 | 0.936 | Cl 92% |
| 91 | 5.60 to 5.68 | 0.71 | 0.03 | 0.935 | Cl 92% |
| 92 | 5.66 to 5.75 | 0.88 | 0.03 | 0.934 | Cl 93% |
| 93 | 5.70 to 5.77 | 0.95 | 0.03 | 0.933 | Cl 88% |
| 94 | 5.74 to 5.80 | 0.95 | 0.04 | 0.932 | Cl 87% |
| 95 | 5.79 to 5.91 | 1.00 | 0.03 | 0.930 | Cl 86% |
| 96 | 5.89 to 5.94 | 0.90 | 0.04 | 0.929 | Cl 85% |
| 97 | 5.93 to 6.01 | 1.02 | 0.08 | 0.927 | Cl 88% |
| 98 | 5.94 to 6.02 | 1.05 | 0.04 | 0.927 | Cl 88% |
| 99 | 6.01 to 6.14 | 1.00 | 0.05 | 0.925 | Cl 89% |
| 100 | 6.02 to 6.16 | 0.96 | 0.05 | 0.924 | Cl 89% |
| 101 | 6.10 to 6.25 | 0.94 | 0.12 | 0.922 | Cl 84% |
| 102 | 6.24 to 6.36 | 0.99 | 0.05 | 0.920 | Cl 84% |
| 103 | 6.27 to 6.47 | 0.90 | 0.15 | 0.918 | Cl 82% |
| 104 | 6.32 to 6.55 | 1.01 | 0.09 | 0.916 | Cl 80% |
| 105 | 6.40 to 6.59 | 0.82 | 0.21 | 0.915 | Cl 82% |
| 106 | 6.80 to 6.85 | 0.93 | 0.05 | 0.906 | Cl 96% |
| 107 | 6.85 to 6.91 | 1.18 | 0.03 | 0.905 | Cl 89% |
| 108 | 6.88 to 6.99 | 1.06 | 0.04 | 0.903 | Cl 83% |
| 109 | 8.32 to 8.43 | 0.16 | 0.02 | 0.863 | Cl 99% |
| 110 | 8.32 to 8.44 | 0.16 | 0.01 | 0.863 | Cl 99% |
| 111 | 8.40 to 8.51 | 0.17 | 0.04 | 0.861 | Cl 97% |
| 112 | 8.41 to 8.52 | 0.16 | 0.03 | 0.860 | Cl 97% |
| 113 | 8.53 to 8.57 | 0.31 | 0.02 | 0.858 | Cl 98% |
| 114 | 8.56 to 8.60 | 0.32 | 0.02 | 0.857 | Cl 98% |
| 115 | 8.64 to 8.67 | 0.17 | 0.01 | 0.855 | Cl 98% |
| 116 | 8.65 to 8.70 | 0.18 | 0.02 | 0.854 | Cl 98% |
| 117 | 9.10 to 9.14 | 0.32 | 0.01 | 0.840 | Cl 93% |
| 118 | 9.11 to 9.16 | 0.32 | 0.01 | 0.839 | Cl 93% |
| 119 | 9.17 to 9.19 | 0.18 | 0.01 | 0.838 | Cl 95% |
| 120 | 9.18 to 9.22 | 0.19 | 0.01 | 0.838 | Cl 96% |
| 121 | 9.41 to 9.57 | 0.21 | 0.02 | 0.828 | Cl 52% |
| 122 | 9.45 to 9.59 | 0.21 | 0.02 | 0.827 | Cl 52% |
| 123 | 9.52 to 9.67 | 0.23 | 0.02 | 0.825 | Cl 52% |
| 124 | 9.54 to 9.69 | 0.24 | 0.03 | 0.824 | Cl 52% |
| 125 | 9.65 to 9.75 | 0.25 | 0.02 | 0.821 | Cl 53% |
| 126 | 9.68 to 9.80 | 0.25 | 0.02 | 0.820 | Cl 53% |
| 127 | 9.74 to 9.82 | 0.25 | 0.02 | 0.819 | Cl 54% |
| 128 | 9.77 to 9.88 | 0.26 | 0.02 | 0.817 | Cl 53% |
| 129 | 9.84 to 10.00 | 0.26 | 0.02 | 0.814 | Cl 53% |
| 130 | 9.90 to 10.06 | 0.27 | 0.02 | 0.812 | Cl 53% |
| 131 | 10.38 to 10.45 | 0.41 | 0.01 | 0.798 | Cl 57% |
| 132 | 10.45 to 10.57 | 0.39 | 0.00 | 0.795 | Cl 57% |

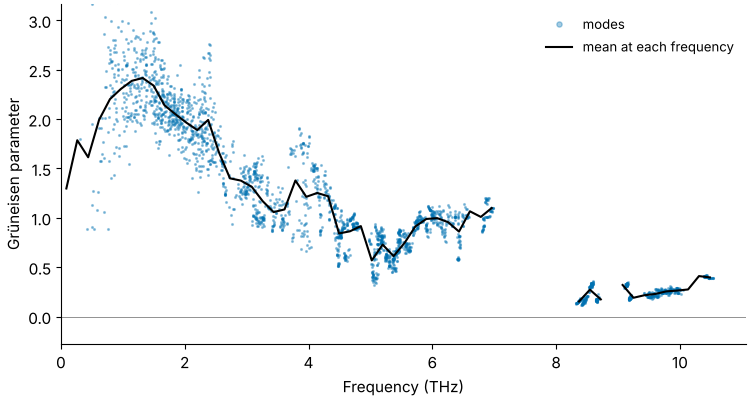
The volume Grüneisen parameters of 2,500 modes of S7 picked at random from the mesh, of which 15 lie outside the plot. A positive one softens as the crystal swells. Modes with a negative one hold 0.0% of the heat capacity at 300 K.

#### Expansion to first order

Warming at a fixed cell builds up a thermal pressure, positive in compression, whose slope with temperature is Σ c·γᵢ/V over the modes, where c is a mode's heat capacity. Letting the cell yield turns that into α = S·Σ c·γ/V. At 300 K, Cv = 2.8281 k per atom and V = 29.029 Å³ per atom, so Cv/V = 1.3451 MPa/K.

| Direction | γ, weighted by heat capacity | Thermal pressure's slope (MPa/K) | α (10⁻⁶/K) |
| --- | --- | --- | --- |
| xx | 1.238 | 1.665 | 29.67 |
| yy | 1.376 | 1.850 | 42.96 |
| zz | 1.116 | 1.501 | 18.26 |
| yz | 0.000 | 0.000 | 0.00 |
| xz | −0.032 | −0.043 | 5.87 |
| xy | 0.000 | 0.000 | 0.00 |

The first three add up to a volume coefficient of 90.9×10⁻⁶/K, and the shears are engineering strains. The tensor's principal values are 17.5, 30.4, 43.0×10⁻⁶/K. Zero-point motion alone swells the static cell by 0.69% in volume. The heat capacity at constant pressure adds T·V·α·C·α, which is 0.0984 k per atom at 300 K.

| T (K) | γ = αBV/Cv | α along a (10⁻⁶/K) | along b | along c | α volume | Volume over the static one (%) | Cp (J/(K mol of atoms)) |
| --- | --- | --- | --- | --- | --- | --- | --- |
| 30 | 2.084 | 11.81 | 17.32 | 3.96 | 33.75 | 0.733 | 5.266 |
| 40 | 1.942 | 15.27 | 23.23 | 5.67 | 44.74 | 0.773 | 7.503 |
| 50 | 1.817 | 17.98 | 27.51 | 7.25 | 53.27 | 0.822 | 9.559 |
| 75 | 1.601 | 22.54 | 34.06 | 10.51 | 67.63 | 0.975 | 13.823 |
| 100 | 1.475 | 25.14 | 37.49 | 12.78 | 75.96 | 1.155 | 16.897 |
| 125 | 1.399 | 26.69 | 39.44 | 14.30 | 81.02 | 1.352 | 19.057 |
| 150 | 1.351 | 27.67 | 40.63 | 15.32 | 84.26 | 1.559 | 20.584 |
| 200 | 1.297 | 28.78 | 41.94 | 16.53 | 87.92 | 1.990 | 22.502 |
| 250 | 1.270 | 29.34 | 42.59 | 17.17 | 89.81 | 2.435 | 23.614 |
| 300 | 1.254 | 29.67 | 42.96 | 17.55 | 90.89 | 2.887 | 24.332 |
| 350 | 1.244 | 29.87 | 43.19 | 17.78 | 91.56 | 3.343 | 24.841 |
| 400 | 1.238 | 30.00 | 43.34 | 17.94 | 92.01 | 3.802 | 25.231 |
| 450 | 1.234 | 30.09 | 43.44 | 18.05 | 92.32 | 4.263 | 25.547 |
| 500 | 1.230 | 30.16 | 43.52 | 18.13 | 92.54 | 4.725 | 25.817 |
| 600 | 1.226 | 30.25 | 43.62 | 18.23 | 92.84 | 5.652 | 26.271 |

Under 30 K the mesh is too coarse for the few modes that count. By 700 K the strain from warming has passed 1.7% in the mean or 3% in one direction, and a theory of first order gives no value.

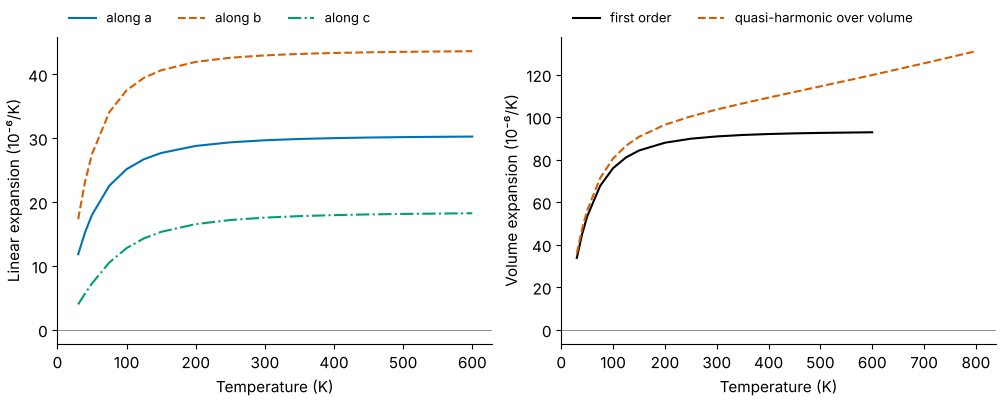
The coefficients of thermal expansion of S7, along the conventional cell's axes to first order (left) and of its volume (right). The first-order curves end before the strain from warming passes 1.7% in the mean or 3% in one direction. The quasi-harmonic curve ends where its least free energy leaves the volumes in the fit, or at 1,000 K.

#### The quasi-harmonic approximation over volume

At each of these volumes the cell's shape and the atoms were relaxed in the static potential, and the phonons were calculated again. Energies are in meV per atom, the static one being measured from the static minimum.

| Change (%) | Volume (Å³/atom) | Static energy | Static pressure (GPa) | Lowest mode (THz) | Mean (THz) | Phonons' free energy at 0 K | 300 K | 600 K | 900 K | In the fit |
| --- | --- | --- | --- | --- | --- | --- | --- | --- | --- | --- |
| −3.5 | 28.013 | 2.25 | 0.743 | 0.13 | 4.764 | 29.55 | −34.19 | −179.59 | −364.77 | yes |
| −2.0 | 28.448 | 0.71 | 0.401 | 0.13 | 4.702 | 29.17 | −35.66 | −182.46 | −369.04 | yes |
| −1.0 | 28.739 | 0.17 | 0.193 | 0.12 | 4.663 | 28.92 | −36.64 | −184.37 | −371.90 | yes |
| 0.0 | 29.029 | 0.00 | 0.000 | 0.12 | 4.624 | 28.69 | −37.61 | −186.27 | −374.74 | yes |
| 1.0 | 29.319 | 0.16 | −0.179 | 0.12 | 4.587 | 28.46 | −38.58 | −188.17 | −377.57 | yes |
| 2.0 | 29.610 | 0.64 | −0.344 | 0.12 | 4.552 | 28.24 | −39.54 | −190.06 | −380.40 | yes |
| 3.5 | 30.045 | 1.88 | −0.568 | 0.11 | 4.500 | 27.92 | −41.02 | −192.96 | −384.73 | yes |
| 5.0 | 30.480 | 3.70 | −0.766 | 0.11 | 4.452 | 27.62 | −42.44 | −195.75 | −388.91 | yes |
| 7.0 | 31.061 | 6.90 | −0.994 | 0.10 | 4.393 | 27.25 | −44.20 | −199.22 | −394.10 | yes |
| 9.5 | 31.787 | 11.95 | −1.225 | 0.09 | 4.328 | 26.85 | −46.22 | −203.18 | −400.02 | yes |

The static energy is fitted by a third-order Birch–Murnaghan curve, which gives the calculated pressures within 0.01 GPa, and the phonons' free energy by a parabola, which misses it at 300 K by at most 0.077 meV per atom. Their sum F is least at the equilibrium volume. There B = V·∂²F/∂V², α = (∂s/∂V)/B with s the entropy, and Cp = Cv + T·V·B·α².

| T (K) | Volume (Å³/atom) | B (GPa) | α volume (10⁻⁶/K) | The same to first order | Cp (J/(K mol of atoms)) |
| --- | --- | --- | --- | --- | --- |
| 0 | 29.2300 | 18.2 | 0.0 | 0.0 | 0.000 |
| 50 | 29.2706 | 18.0 | 56.1 | 53.3 | 9.664 |
| 75 | 29.3177 | 17.8 | 71.3 | 67.6 | 13.931 |
| 100 | 29.3734 | 17.6 | 80.5 | 76.0 | 17.002 |
| 125 | 29.4347 | 17.3 | 86.5 | 81.0 | 19.159 |
| 150 | 29.4998 | 17.1 | 90.7 | 84.3 | 20.685 |
| 200 | 29.6385 | 16.7 | 96.4 | 87.9 | 22.608 |
| 250 | 29.7848 | 16.2 | 100.3 | 89.8 | 23.734 |
| 300 | 29.9376 | 15.8 | 103.5 | 90.9 | 24.475 |
| 350 | 30.0951 | 15.3 | 106.4 | 91.6 | 25.014 |
| 400 | 30.2574 | 14.9 | 109.1 | 92.0 | 25.440 |
| 450 | 30.4253 | 14.4 | 111.8 | 92.3 | 25.801 |
| 500 | 30.5980 | 14.0 | 114.4 | 92.5 | 26.121 |
| 600 | 30.9574 | 13.2 | 119.7 | 92.8 | 26.699 |
| 700 | 31.3395 | 12.3 | 125.3 | none | 27.240 |
| 800 | 31.7433 | 11.5 | 131.0 | none | 27.771 |

By 900 K the least free energy has left the volumes in the fit, and no value is given.

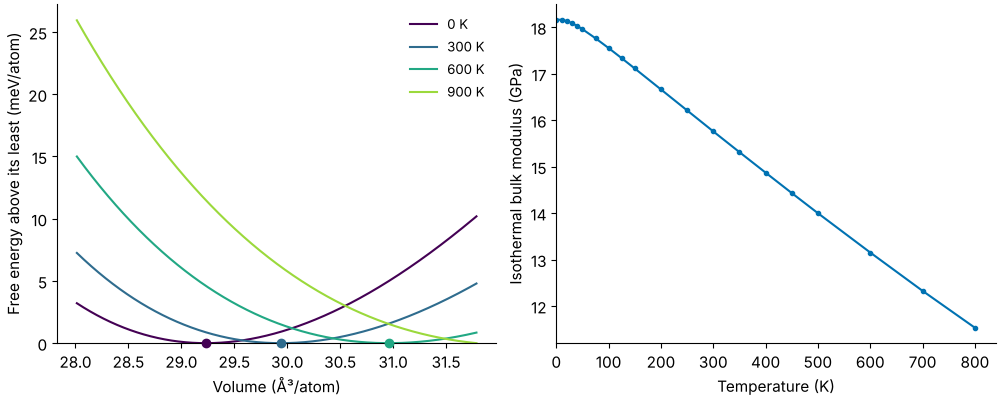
The fitted quasi-harmonic free energy of S7 against volume, each curve measured from its own lowest value, with a dot on each minimum that lies inside the range (left). The bulk modulus is the curvature at the minimum (right).

#### Error bars

The first-order calculation was repeated with a supercell of 88 atoms, a mesh of 8×4×4 and strains of ±1.0%. Its lowest mode is 0.12 THz. At 300 K the two runs give the following.

| Run | α along a (10⁻⁶/K) | along b | along c | α volume | γ = αBV/Cv | Static B (GPa) | Cp (J/(K mol of atoms)) | Entropy (J/(K mol of atoms)) |
| --- | --- | --- | --- | --- | --- | --- | --- | --- |
| Main | 29.67 | 42.96 | 17.55 | 90.89 | 1.25 | 18.56 | 24.33 | 38.54 |
| Repeated | 29.93 | 43.74 | 17.84 | 92.63 | 1.28 | 18.57 | 24.37 | 38.63 |

The fit over volume was repeated without an outer volume.

| Fit | B (GPa) | α volume (10⁻⁶/K) |
| --- | --- | --- |
| All volumes | 15.76 | 103.54 |
| Without the smallest | 15.94 | 102.90 |
| Without the largest | 15.33 | 108.24 |

The potential was tested against r²SCAN+rVV10 in a cell of 44 atoms of S7, at rest and with every atom moved at random by about 0.06 Å along each axis, one way and then the opposite way. The part of the forces that changes sign is harmonic, and the part that keeps its sign is anharmonic.

| Part | DFT's rms force (eV/Å) | The potential's over DFT's, by least squares | Rms miss |
| --- | --- | --- | --- |
| Harmonic | 0.5170 | 1.04 | 5% |
| Anharmonic | 0.1193 | 1.03 | 3% |

Scaling each set of constants to match DFT gives a further row. The expansion goes as the cubic constants over the square of the harmonic ones, γ as their plain ratio, B as the harmonic ones, and the entropy as −1.5R times their logarithm.

| Value | Source | Arithmetic | Change |
| --- | --- | --- | --- |
| Volume expansion, first order (10⁻⁶/K) | supercell, mesh and strain | 92.63 − 90.89 | 1.74 |
| Volume expansion, first order (10⁻⁶/K) | the two theories | 103.54 − 90.89 | 12.65 |
| Volume expansion, first order (10⁻⁶/K) | the potential against DFT | 90.89 × (1.04²/1.03 − 1) | 4.55 |
| Volume expansion, quasi-harmonic over volume (10⁻⁶/K) | the two theories | 90.89 − 103.54 | −12.65 |
| Volume expansion, quasi-harmonic over volume (10⁻⁶/K) | the fit's range | 108.24 − 103.54 | 4.70 |
| Volume expansion, quasi-harmonic over volume (10⁻⁶/K) | the potential against DFT | 103.54 × (1.04²/1.03 − 1) | 5.19 |
| Grüneisen parameter, αBV/Cv | supercell, mesh and strain | 1.28 − 1.25 | 0.03 |
| Grüneisen parameter, αBV/Cv | the two theories | 12.65 × 0.0138, which is BV/Cv in 10⁶ K | 0.17 |
| Grüneisen parameter, αBV/Cv | the potential against DFT | 1.25 × (1.04/1.03 − 1) | 0.01 |
| Cp (J/(K mol of atoms)) | supercell, mesh and strain | 24.37 − 24.33 | 0.04 |
| Cp (J/(K mol of atoms)) | the expansion's bar | 2 × 13.56/90.89 × 0.82, which is Cp − Cv | 0.24 |
| Vibrational entropy (J/(K mol of atoms)) | supercell, mesh and strain | 38.63 − 38.54 | 0.09 |
| Vibrational entropy (J/(K mol of atoms)) | the potential against DFT | 1.5R × ln 1.04 | 0.49 |
| Static bulk modulus (GPa) | supercell, mesh and strain | 18.57 − 18.56 | 0.01 |
| Static bulk modulus (GPa) | the potential against DFT | 18.56 × (1/1.04 − 1) | −0.71 |
| Bulk modulus, quasi-harmonic over volume (GPa) | the fit's range | 15.33 − 15.76 | −0.43 |
| Bulk modulus, quasi-harmonic over volume (GPa) | the potential against DFT | 15.76 × (1/1.04 − 1) | −0.61 |

A value's bar is the root of the sum of the squares of its changes, and at least one in the last place that is printed.

### The polymorph's values

| At 300 K | Value | Error bar | The bar covers |
| --- | --- | --- | --- |
| Volume expansion, first order (10⁻⁶/K) | 90.9 | ±13.6 | supercell, mesh and strain; the two theories; the potential against DFT |
| Volume expansion, quasi-harmonic over volume (10⁻⁶/K) | 103.5 | ±14.5 | the two theories; the fit's range; the potential against DFT |
| Grüneisen parameter, αBV/Cv | 1.25 | ±0.17 | supercell, mesh and strain; the two theories; the potential against DFT |
| Cp (J/(K mol of atoms)) | 24.33 | ±0.24 | supercell, mesh and strain; the expansion's bar |
| Vibrational entropy (J/(K mol of atoms)) | 38.54 | ±0.50 | supercell, mesh and strain; the potential against DFT |
| Static bulk modulus (GPa) | 18.6 | ±0.7 | supercell, mesh and strain; the potential against DFT |
| Bulk modulus, quasi-harmonic over volume (GPa) | 15.8 | ±0.7 | the fit's range; the potential against DFT |
| Cp (J/(g K)) | 0.380 | ±0.004 | supercell, mesh and strain; the expansion's bar |
| Debye temperature of the hot limit, from the mean square frequency (K) | 333 | not calculated | nothing |

The linear expansion of S7 at 300 K, to first order and in 10⁻⁶/K, is:

| Run | Along a | Along b | Along c | Least principal value | Middle | Greatest |
| --- | --- | --- | --- | --- | --- | --- |
| Main | 29.7 | 43.0 | 17.5 | 17.5 | 30.4 | 43.0 |
| Repeated with other settings | 29.9 | 43.7 | 17.8 | 17.8 | 31.1 | 43.7 |

As a test, six supercells were drawn from the harmonic phonons' own distribution of displacements, with zero-point motion. This is the rms force that the harmonic constants miss in them, as a share of the whole, at the first of 100, 300 and 600 K where it passes 40%. A large share need not shift an element's mean frequency much.

| T (K) | All atoms of S7 | Cl | Sr | Rh | Cs |
| --- | --- | --- | --- | --- | --- |
| 600 | 38% | 38% | 44% | 25% | 55% |

No bar covers anharmonicity beyond the quasi-harmonic level or the functional's error. The test against DFT enters only as overall ratios of the forces in a fixed cell, and strains nothing, so the potential's error can be far over these bars, most of all in the bulk modulus. For Cs in S7 55% of the rms force isn't harmonic at 600 K, so that element's motion is rough from there. No separate long-range electric term is added to the phonons, so the splitting of longitudinal from transverse optical modes is missing at Γ and rough near it. Values above room temperature assume that the phase survives.

The route over volume fits a parabola to the phonons' free energy and entropy. On the same volumes, other polynomials give:

| T (K) | Fit | Volume expansion (10⁻⁶/K) | Bulk modulus (GPa) |
| --- | --- | --- | --- |
| 600 | Parabola, as above | 119.7 | 13.2 |
| 600 | Cubic | 100.6 | 15.5 |
| 600 | Quartic | 98.5 | 15.9 |

So these quasi-harmonic values hang on the fit's order, which no bar covers. The higher orders also follow the noise more, so they don't replace the parabola's.

## Powder patterns and thermal motion of polymorph S7

DFT here is VASP in r²SCAN+rVV10.

The phonons here are calculated in the learned interatomic potential that was used for the structure search.

A powder pattern is how a laboratory would recognise the phase. The lines' places follow from the cell by Bragg's law, λ = 2d sin θ, and their strengths from the structure factor F = Σ f·exp(−2π² g·U·g)·exp(2πi g·r), summed over the atoms. Here g is the reciprocal vector of length 1/d, r an atom's place, U its tensor of mean square displacements, and f its scattering strength. For X-rays f starts at the atomic number and falls with sin θ/λ, and for neutrons it's a fixed length, which doesn't grow with the atomic number. Both come from standard tables for neutral, natural atoms. The wavelength is set to λ = 1.5406 Å (copper Kα₁) throughout.

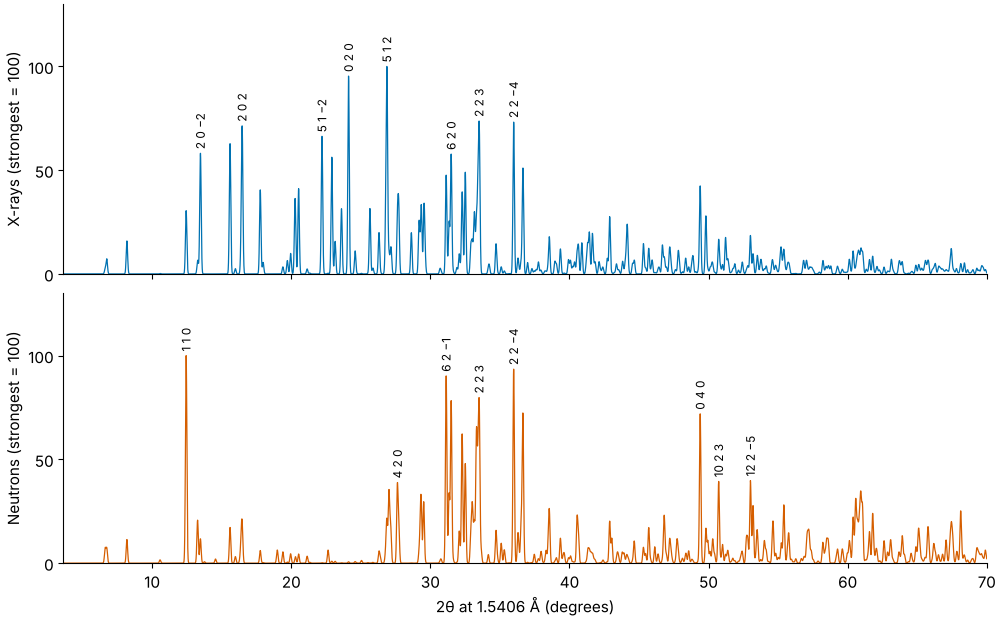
The calculated powder pattern of S7, for X-rays (top) and neutrons (bottom). Lines are given a full width of 0.12°, and some strong peaks are labelled, in the conventional cell of S7, by the reflection that adds the most at their top.

### Polymorph S7

DFT's static cell, in C2/m, has a = 27.296, b = 7.277 and c = 13.462 Å, with α = 90.0°, β = 104.5° and γ = 90.0°. The thermal strain comes from the learned potential's phonons in twelve strained cells. To first order it is the elastic compliance times Σ E·γ/V, where E is a mode's energy with its zero-point part, γ its Grüneisen tensor and V the volume. At 300 K that gives 0.94%, 1.34% and 0.58% along a, b and c. The cell then has a = 27.552, b = 7.374 and c = 13.540 Å, with α = 90.0°, β = 104.5° and γ = 90.0°, which is 2.9% larger in volume. The fractional coordinates are left as DFT's.

#### Thermal motion

An atom of mass m has U = Σ E·e·e*/(m·ω²), averaged over the mesh's wave vectors and summed over the branches, where E is a mode's energy with its zero-point part and e the atom's part of its eigenvector. These come from the learned potential's harmonic phonons, on a mesh of 12×6×6. A finite mesh misses a little of the longest waves' motion. At 300 K the distinct sites have the following, in Å², with B = 8π²U for the mean.

| Element and Wyckoff letter | x | y | z | Least U | Middle | Greatest | Mean U | B |
| --- | --- | --- | --- | --- | --- | --- | --- | --- |
| Cl j | 0.1638 | 0.2254 | 0.4837 | 0.0153 | 0.0184 | 0.0242 | 0.0193 | 1.52 |
| Cl i | 0.4648 | 0.5000 | 0.8808 | 0.0150 | 0.0181 | 0.0281 | 0.0204 | 1.61 |
| Cl i | 0.3013 | 0.5000 | 0.9386 | 0.0156 | 0.0297 | 0.0464 | 0.0306 | 2.41 |
| Cl j | 0.0042 | 0.7432 | 0.3236 | 0.0156 | 0.0195 | 0.0272 | 0.0207 | 1.64 |
| Cl j | 0.3399 | 0.7253 | 0.2646 | 0.0155 | 0.0232 | 0.0324 | 0.0237 | 1.87 |
| Cl j | 0.1399 | 0.7724 | 0.2133 | 0.0153 | 0.0184 | 0.0233 | 0.0190 | 1.50 |
| Cl j | 0.4086 | 0.7356 | 0.0387 | 0.0148 | 0.0179 | 0.0373 | 0.0233 | 1.84 |
| Cl i | 0.2512 | 0.0000 | 0.6555 | 0.0158 | 0.0298 | 0.0395 | 0.0283 | 2.24 |
| Cl i | 0.0735 | 0.0000 | 0.5553 | 0.0135 | 0.0172 | 0.0241 | 0.0182 | 1.44 |
| Sr i | 0.0863 | 0.0000 | 0.3402 | 0.0130 | 0.0162 | 0.0176 | 0.0156 | 1.23 |
| Sr i | 0.4249 | 0.5000 | 0.2223 | 0.0133 | 0.0176 | 0.0230 | 0.0180 | 1.42 |
| Rh i | 0.3840 | 0.5000 | 0.9138 | 0.0113 | 0.0141 | 0.0176 | 0.0143 | 1.13 |
| Rh i | 0.1631 | 0.0000 | 0.6095 | 0.0132 | 0.0149 | 0.0155 | 0.0145 | 1.15 |
| Cs i | 0.0739 | 0.5000 | 0.5534 | 0.0202 | 0.0209 | 0.0293 | 0.0235 | 1.85 |
| Cs i | 0.2512 | 0.5000 | 0.6479 | 0.0178 | 0.0232 | 0.0386 | 0.0266 | 2.10 |
| Cs i | 0.2905 | 0.0000 | 0.9216 | 0.0220 | 0.0293 | 0.0637 | 0.0383 | 3.03 |
| Cs i | 0.4664 | 0.0000 | 0.8640 | 0.0203 | 0.0245 | 0.0324 | 0.0257 | 2.03 |

| T (K) | Mean U of Cl | Mean U of Sr | Mean U of Rh | Mean U of Cs |
| --- | --- | --- | --- | --- |
| 0 | 0.0037 | 0.0022 | 0.0016 | 0.0026 |
| 100 | 0.0083 | 0.0060 | 0.0051 | 0.0098 |
| 200 | 0.0151 | 0.0113 | 0.0097 | 0.0191 |
| 300 | 0.0221 | 0.0168 | 0.0144 | 0.0285 |
| 400 | 0.0293 | 0.0223 | 0.0192 | 0.0380 |
| 600 | 0.0437 | 0.0334 | 0.0287 | 0.0569 |
| 900 | 0.0654 | 0.0500 | 0.0430 | 0.0853 |

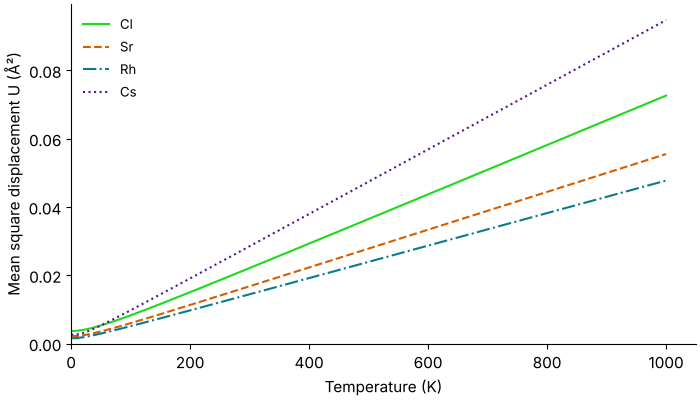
The harmonic mean square displacement along one direction in S7, averaged over directions and over each element's atoms. What remains at 0 K is zero-point motion.

#### The strongest X-ray line, worked through

For 0 2 0, d = 3.6872 Å, so 2θ = 24.12° and sin θ/λ = 0.1356 per Å. Each element's sum is over its atoms in the calculated cell of 44, and holds their phases and thermal factors.

| Element | f (electrons) | Sum, real part | Imaginary part |
| --- | --- | --- | --- |
| Cl | 14.08 | −11.193 | 0.000 |
| Sr | 32.79 | 3.899 | 0.000 |
| Rh | 39.85 | 3.917 | 0.000 |
| Cs | 48.26 | 7.723 | 0.000 |

Adding f times each sum gives |F| = 499.1 electrons. The line's strength is |F|² times the number of equivalent reflections, 2, times the Lorentz and polarisation factor (1 + cos²2θ)/(sin²θ·cos θ) = 42.9. Neutrons have the same form without the factor 1 + cos²2θ.

#### Lines

From 2θ = 3.1° to 70°, 434 distinct reflections reach 1% of the strongest for X-rays or for neutrons. These are the 150 strongest. Reflections that overlap are listed apart.

| h k l | d (Å) | 2θ (°) | Equivalents | X-ray F (electrons) | X-ray strength (strongest = 100) | Neutron F (fm) | Neutron strength (strongest = 100) |
| --- | --- | --- | --- | --- | --- | --- | --- |
| 2 0 0 | 13.3395 | 6.62 | 2 | 20.6 | 2.4 | 13.6 | 6.9 |
| 0 0 1 | 13.1116 | 6.74 | 2 | 37.2 | 7.5 | 13.9 | 7.0 |
| 2 0 −1 | 10.7949 | 8.18 | 2 | 67.6 | 16.7 | 21.5 | 11.4 |
| 1 1 0 | 7.1078 | 12.44 | 4 | 101.1 | 32.0 | 68.5 | 100.0 |
| 4 0 0 | 6.6697 | 13.26 | 2 | 59.6 | 4.9 | 46.7 | 20.5 |
| 2 0 −2 | 6.5686 | 13.47 | 2 | 208.2 | 57.7 | 35.8 | 11.7 |
| 3 1 0 | 5.6765 | 15.60 | 4 | 182.5 | 65.8 | 35.5 | 17.2 |
| 4 0 −2 | 5.3974 | 16.41 | 2 | 138.7 | 17.1 | 41.5 | 10.6 |
| 2 0 2 | 5.3762 | 16.48 | 2 | 274.5 | 66.6 | 49.6 | 15.1 |
| 1 1 −2 | 4.9872 | 17.77 | 4 | 167.5 | 42.4 | 24.0 | 6.1 |
| 3 1 1 | 4.9306 | 17.98 | 4 | 62.8 | 5.8 | 5.2 | 0.3 |
| 2 0 −3 | 4.4989 | 19.72 | 2 | 105.2 | 6.8 | 11.2 | 0.5 |
| 6 0 0 | 4.4465 | 19.95 | 2 | 131.8 | 10.4 | 32.8 | 4.5 |
| 5 1 −1 | 4.3772 | 20.27 | 4 | 177.4 | 36.3 | 3.9 | 0.1 |
| 5 1 0 | 4.3229 | 20.53 | 4 | 195.8 | 43.1 | 23.5 | 4.4 |
| 5 1 −2 | 3.9999 | 22.21 | 4 | 269.4 | 69.3 | 5.5 | 0.2 |
| 6 0 1 | 3.9235 | 22.64 | 2 | 28.0 | 0.4 | 43.8 | 6.3 |
| 5 1 1 | 3.8788 | 22.91 | 4 | 199.7 | 35.7 | 11.4 | 0.8 |
| 2 0 3 | 3.8767 | 22.92 | 2 | 230.3 | 23.7 | 5.8 | 0.1 |
| 1 1 −3 | 3.8387 | 23.15 | 4 | 137.2 | 16.5 | 11.8 | 0.9 |
| 3 1 −3 | 3.7652 | 23.61 | 4 | 198.0 | 32.9 | 5.5 | 0.2 |
| 0 2 0 | 3.6872 | 24.12 | 2 | 499.1 | 100.0 | 14.9 | 0.7 |
| 1 1 3 | 3.6172 | 24.59 | 4 | 122.9 | 11.6 | 11.6 | 0.8 |
| 7 1 −1 | 3.4699 | 25.65 | 4 | 216.5 | 33.1 | 3.9 | 0.1 |
| 7 1 0 | 3.3858 | 26.30 | 4 | 97.4 | 6.4 | 16.4 | 1.3 |
| 2 0 −4 | 3.3851 | 26.31 | 2 | 207.5 | 14.4 | 40.5 | 4.1 |
| 7 1 −2 | 3.3239 | 26.80 | 4 | 214.6 | 29.6 | 19.4 | 1.8 |
| 6 0 2 | 3.3154 | 26.87 | 2 | 185.3 | 11.0 | 84.8 | 17.0 |
| 5 1 2 | 3.3139 | 26.88 | 4 | 363.5 | 84.4 | 25.4 | 3.1 |
| 4 0 3 | 3.2976 | 27.02 | 2 | 176.3 | 9.8 | 119.6 | 33.5 |
| 4 0 −4 | 3.2843 | 27.13 | 2 | 137.8 | 5.9 | 84.0 | 16.4 |
| 0 0 4 | 3.2779 | 27.18 | 2 | 174.9 | 9.5 | 38.7 | 3.5 |
| 4 2 0 | 3.2269 | 27.62 | 4 | 128.7 | 10.0 | 82.2 | 30.4 |
| 3 1 3 | 3.2236 | 27.65 | 4 | 155.5 | 14.6 | 24.7 | 2.7 |
| 2 2 −2 | 3.2152 | 27.72 | 4 | 197.5 | 23.3 | 46.8 | 9.8 |
| 0 2 2 | 3.2137 | 27.74 | 4 | 107.5 | 6.9 | 41.7 | 7.7 |
| 7 1 1 | 3.1153 | 28.63 | 4 | 193.2 | 20.9 | 4.7 | 0.1 |
| 3 1 −4 | 3.0575 | 29.18 | 4 | 209.5 | 23.5 | 30.5 | 3.8 |
| 4 2 1 | 3.0491 | 29.27 | 4 | 77.7 | 3.2 | 46.6 | 8.8 |
| 8 0 −3 | 3.0428 | 29.33 | 2 | 137.1 | 5.0 | 99.4 | 19.8 |
| 2 2 2 | 3.0407 | 29.35 | 4 | 232.3 | 28.6 | 43.0 | 7.4 |
| 6 0 −4 | 3.0236 | 29.52 | 2 | 176.0 | 8.1 | 121.8 | 29.4 |
| 7 1 −3 | 3.0206 | 29.55 | 4 | 224.1 | 26.2 | 5.1 | 0.1 |
| 2 0 4 | 3.0136 | 29.62 | 2 | 162.6 | 6.9 | 15.2 | 0.5 |
| 6 2 −1 | 2.8702 | 31.14 | 4 | 326.8 | 49.9 | 158.6 | 90.2 |
| 2 2 −3 | 2.8518 | 31.34 | 4 | 237.4 | 26.0 | 96.4 | 32.9 |
| 6 2 0 | 2.8383 | 31.49 | 4 | 363.5 | 60.2 | 148.9 | 77.8 |
| 6 0 3 | 2.7883 | 32.07 | 2 | 214.8 | 10.1 | 95.3 | 15.4 |
| 6 2 −2 | 2.7706 | 32.28 | 4 | 278.5 | 33.5 | 133.5 | 59.7 |
| 7 1 2 | 2.7683 | 32.31 | 4 | 131.3 | 7.4 | 11.9 | 0.5 |
| 10 0 −1 | 2.7520 | 32.51 | 2 | 489.0 | 50.9 | 166.1 | 45.6 |
| 10 0 −2 | 2.7195 | 32.91 | 2 | 254.8 | 13.5 | 92.4 | 13.8 |
| 8 0 2 | 2.7114 | 33.01 | 2 | 265.3 | 14.5 | 127.5 | 26.1 |
| 2 0 −5 | 2.7040 | 33.10 | 2 | 171.8 | 6.0 | 70.1 | 7.8 |
| 8 0 −4 | 2.6987 | 33.17 | 2 | 371.2 | 28.1 | 100.2 | 16.0 |
| 4 0 4 | 2.6881 | 33.30 | 2 | 286.2 | 16.5 | 144.3 | 32.9 |
| 6 2 1 | 2.6869 | 33.32 | 4 | 158.4 | 10.1 | 95.2 | 28.7 |
| 4 0 −5 | 2.6788 | 33.42 | 2 | 457.4 | 41.9 | 163.0 | 41.7 |
| 2 2 3 | 2.6717 | 33.51 | 4 | 391.1 | 60.9 | 147.9 | 68.4 |
| 7 1 −4 | 2.6695 | 33.54 | 4 | 132.2 | 6.9 | 1.1 | 0.0 |
| 10 0 −3 | 2.5818 | 34.72 | 2 | 286.2 | 15.1 | 102.6 | 15.4 |
| 6 0 −5 | 2.5551 | 35.09 | 2 | 141.3 | 3.6 | 81.7 | 9.6 |
| 3 1 −5 | 2.5397 | 35.31 | 4 | 65.3 | 1.5 | 47.7 | 6.5 |
| 2 2 −4 | 2.4936 | 35.99 | 4 | 472.1 | 76.0 | 183.9 | 92.7 |
| 8 2 0 | 2.4733 | 36.29 | 4 | 124.3 | 5.2 | 66.2 | 11.8 |
| 4 2 3 | 2.4580 | 36.53 | 4 | 85.1 | 2.4 | 71.9 | 13.8 |
| 4 2 −4 | 2.4525 | 36.61 | 4 | 56.2 | 1.0 | 56.9 | 8.6 |
| 0 2 4 | 2.4498 | 36.65 | 4 | 400.3 | 52.5 | 155.2 | 63.9 |
| 7 1 3 | 2.4285 | 36.99 | 4 | 133.8 | 5.7 | 12.4 | 0.4 |
| 6 2 −4 | 2.3380 | 38.47 | 4 | 63.8 | 1.2 | 58.8 | 8.4 |
| 2 2 4 | 2.3334 | 38.55 | 4 | 249.2 | 18.2 | 98.5 | 23.4 |
| 1 3 −2 | 2.3105 | 38.95 | 4 | 145.4 | 6.1 | 17.9 | 0.8 |
| 12 0 −1 | 2.2882 | 39.35 | 2 | 295.0 | 12.2 | 99.5 | 11.5 |
| 4 0 5 | 2.2562 | 39.93 | 2 | 229.0 | 7.1 | 47.6 | 2.6 |
| 5 3 0 | 2.2326 | 40.37 | 4 | 150.3 | 6.0 | 15.3 | 0.5 |
| 12 0 0 | 2.2232 | 40.54 | 2 | 246.0 | 7.9 | 137.8 | 21.0 |
| 12 0 −3 | 2.2180 | 40.64 | 2 | 321.8 | 13.5 | 107.2 | 12.6 |
| 10 2 −1 | 2.2054 | 40.89 | 4 | 247.6 | 15.8 | 0.1 | 0.0 |
| 5 3 −2 | 2.1842 | 41.30 | 4 | 213.0 | 11.4 | 12.1 | 0.3 |
| 8 2 −4 | 2.1777 | 41.43 | 4 | 281.1 | 19.7 | 51.7 | 5.7 |
| 4 2 −5 | 2.1672 | 41.64 | 4 | 270.1 | 18.0 | 38.7 | 3.2 |
| 3 3 −3 | 2.1435 | 42.12 | 4 | 157.4 | 6.0 | 0.0 | 0.0 |
| 12 0 1 | 2.1070 | 42.89 | 2 | 500.4 | 28.9 | 141.8 | 20.1 |
| 12 0 −4 | 2.0995 | 43.05 | 2 | 59.4 | 0.4 | 83.3 | 6.9 |
| 5 1 5 | 2.0645 | 43.82 | 4 | 162.9 | 5.8 | 19.8 | 0.8 |
| 7 3 −2 | 2.0514 | 44.11 | 4 | 201.3 | 8.8 | 38.2 | 2.8 |
| 5 3 2 | 2.0491 | 44.16 | 4 | 293.7 | 18.7 | 16.5 | 0.5 |
| 3 3 3 | 2.0272 | 44.67 | 4 | 164.7 | 5.7 | 55.0 | 5.6 |
| 8 2 3 | 1.9997 | 45.31 | 4 | 219.9 | 9.9 | 58.8 | 6.3 |
| 3 3 −4 | 1.9839 | 45.70 | 4 | 249.9 | 12.5 | 97.2 | 16.9 |
| 7 3 −3 | 1.9737 | 45.94 | 4 | 184.7 | 6.7 | 1.8 | 0.0 |
| 14 0 −2 | 1.9662 | 46.13 | 2 | 82.2 | 0.7 | 94.5 | 7.9 |
| 9 1 −6 | 1.9444 | 46.68 | 4 | 185.6 | 6.6 | 3.4 | 0.0 |
| 12 2 −1 | 1.9442 | 46.68 | 4 | 184.9 | 6.5 | 21.5 | 0.8 |
| 1 3 4 | 1.9401 | 46.79 | 4 | 110.7 | 2.3 | 86.1 | 12.7 |
| 4 0 6 | 1.9384 | 46.83 | 2 | 201.9 | 3.9 | 111.5 | 10.7 |
| 4 2 5 | 1.9245 | 47.19 | 4 | 238.7 | 10.6 | 72.9 | 9.0 |
| 12 2 0 | 1.9039 | 47.73 | 4 | 2.5 | 0.0 | 75.2 | 9.4 |
| 12 2 −3 | 1.9006 | 47.82 | 4 | 228.1 | 9.4 | 44.2 | 3.2 |
| 0 0 7 | 1.8731 | 48.57 | 2 | 201.8 | 3.6 | 85.7 | 5.9 |
| 0 4 0 | 1.8436 | 49.40 | 2 | 719.5 | 43.4 | 301.3 | 71.2 |
| 12 2 1 | 1.8294 | 49.81 | 4 | 421.4 | 29.3 | 103.2 | 16.5 |
| 12 2 −4 | 1.8245 | 49.95 | 4 | 118.2 | 2.3 | 80.5 | 10.0 |
| 8 2 −6 | 1.8126 | 50.30 | 4 | 155.9 | 3.9 | 85.9 | 11.2 |
| 10 2 3 | 1.7983 | 50.73 | 4 | 324.9 | 16.7 | 159.9 | 38.4 |
| 6 2 5 | 1.7892 | 51.00 | 4 | 174.0 | 4.7 | 77.1 | 8.8 |
| 1 1 7 | 1.7823 | 51.21 | 4 | 288.5 | 12.9 | 40.0 | 2.4 |
| 14 2 −2 | 1.7349 | 52.72 | 4 | 110.4 | 1.8 | 88.9 | 11.1 |
| 12 2 2 | 1.7319 | 52.82 | 4 | 161.6 | 3.8 | 87.3 | 10.7 |
| 12 2 −5 | 1.7261 | 53.01 | 4 | 350.5 | 17.6 | 166.7 | 38.8 |
| 10 2 −6 | 1.7206 | 53.19 | 4 | 264.1 | 9.9 | 140.0 | 27.2 |
| 14 2 −3 | 1.7117 | 53.49 | 4 | 216.9 | 6.6 | 91.3 | 11.5 |
| 4 0 7 | 1.6964 | 54.01 | 2 | 187.8 | 2.4 | 122.5 | 10.2 |
| 6 0 −8 | 1.6799 | 54.58 | 2 | 246.8 | 4.1 | 110.9 | 8.2 |
| 2 0 −8 | 1.6782 | 54.64 | 2 | 204.7 | 2.8 | 152.5 | 15.5 |
| 14 2 −4 | 1.6619 | 55.23 | 4 | 230.4 | 6.9 | 83.7 | 9.1 |
| 10 2 4 | 1.6570 | 55.41 | 4 | 255.4 | 8.4 | 134.6 | 23.6 |
| 8 2 −7 | 1.6472 | 55.76 | 4 | 104.8 | 1.4 | 88.5 | 10.1 |
| 6 4 2 | 1.6112 | 57.12 | 4 | 110.1 | 1.5 | 70.6 | 6.2 |
| 4 4 3 | 1.6092 | 57.20 | 4 | 93.0 | 1.0 | 94.5 | 11.0 |
| 10 0 −8 | 1.5840 | 58.20 | 2 | 248.8 | 3.6 | 106.1 | 6.8 |
| 8 4 −3 | 1.5767 | 58.49 | 4 | 78.7 | 0.7 | 81.5 | 7.9 |
| 6 4 −4 | 1.5741 | 58.60 | 4 | 90.4 | 0.9 | 89.8 | 9.6 |
| 6 4 3 | 1.5378 | 60.12 | 4 | 130.3 | 1.8 | 72.4 | 6.0 |
| 10 4 −1 | 1.5317 | 60.39 | 4 | 326.0 | 11.3 | 136.0 | 21.0 |
| 2 2 −8 | 1.5274 | 60.57 | 4 | 95.3 | 1.0 | 151.4 | 26.0 |
| 10 4 −2 | 1.5260 | 60.63 | 4 | 165.0 | 2.9 | 72.5 | 6.0 |
| 8 4 2 | 1.5245 | 60.70 | 4 | 173.8 | 3.2 | 106.4 | 12.8 |
| 8 4 −4 | 1.5223 | 60.80 | 4 | 253.4 | 6.7 | 81.0 | 7.4 |
| 4 4 4 | 1.5204 | 60.88 | 4 | 182.0 | 3.5 | 114.2 | 14.7 |
| 4 4 −5 | 1.5187 | 60.96 | 4 | 314.2 | 10.3 | 142.5 | 22.8 |
| 16 2 −4 | 1.5163 | 61.06 | 4 | 270.5 | 7.6 | 140.3 | 22.0 |
| 8 2 6 | 1.5052 | 61.56 | 4 | 246.6 | 6.2 | 110.8 | 13.6 |
| 10 4 −3 | 1.5003 | 61.78 | 4 | 200.2 | 4.1 | 92.2 | 9.3 |
| 8 2 −8 | 1.5001 | 61.79 | 4 | 192.7 | 3.8 | 110.4 | 13.4 |
| 8 0 7 | 1.4827 | 62.60 | 2 | 207.5 | 2.1 | 116.9 | 7.4 |
| 1 5 0 | 1.4726 | 63.08 | 4 | 83.0 | 0.7 | 89.8 | 8.6 |
| 3 5 0 | 1.4550 | 63.93 | 4 | 158.6 | 2.4 | 86.9 | 7.9 |
| 12 4 −1 | 1.4356 | 64.90 | 4 | 202.3 | 3.7 | 79.6 | 6.5 |
| 14 0 −8 | 1.4318 | 65.09 | 2 | 278.3 | 3.5 | 166.8 | 14.2 |
| 12 4 0 | 1.4191 | 65.75 | 4 | 169.7 | 2.5 | 113.1 | 12.9 |
| 12 4 −3 | 1.4178 | 65.82 | 4 | 233.7 | 4.8 | 95.8 | 9.2 |
| 2 0 9 | 1.4107 | 66.19 | 2 | 204.5 | 1.8 | 115.7 | 6.7 |
| 12 0 6 | 1.3941 | 67.08 | 2 | 212.9 | 1.9 | 131.6 | 8.5 |
| 6 2 −9 | 1.3891 | 67.35 | 4 | 205.6 | 3.5 | 96.9 | 9.1 |
| 12 4 1 | 1.3874 | 67.45 | 4 | 363.9 | 11.1 | 121.8 | 14.4 |
| 14 0 5 | 1.3858 | 67.54 | 2 | 208.5 | 1.8 | 124.5 | 7.5 |
| 8 2 7 | 1.3756 | 68.11 | 4 | 17.9 | 0.0 | 82.7 | 6.5 |
| 20 0 −3 | 1.3753 | 68.12 | 2 | 229.5 | 2.2 | 141.1 | 9.5 |
| 18 2 0 | 1.3752 | 68.13 | 4 | 160.8 | 2.1 | 93.0 | 8.3 |

### Limits

As a test, six supercells were drawn from the harmonic phonons' own distribution of displacements, with zero-point motion. This is the rms force that the harmonic constants miss in them, as a share of the whole, at the first of 100, 300 and 600 K where it passes 40%. A large share need not shift an element's mean frequency much.

| T (K) | All atoms of S7 | Cl | Sr | Rh | Cs |
| --- | --- | --- | --- | --- | --- |
| 600 | 38% | 38% | 44% | 25% | 55% |

Texture, absorption, anomalous scattering and diffuse scattering are left out. Neutrons are strongly absorbed by natural Rh, and that absorption is left out. For Cs in S7 55% of the rms force isn't harmonic at 600 K, so that element's motion is rough from there. No separate long-range electric term is added to the phonons, so the splitting of longitudinal from transverse optical modes is missing at Γ and rough near it.

## Local structure and the atoms' vibrations of polymorph S7

The phonons here are calculated in the learned interatomic potential that was used for the structure search.

Total scattering and X-ray absorption fine structure see distances between atoms, blurred by vibration. Neighbours tend to move together, so the blur is less than their separate motions would give. For two atoms joined by the unit vector d, the mean square relative displacement is σ² = d·U₁·d + d·U₂·d − 2⟨(d·u₁)(d·u₂)⟩, where U is an atom's own mean square displacement and the last term is summed over all the phonons with their phases.

### Polymorph S7

The phonons are the learned potential's, from a supercell of 264 atoms and a mesh of 12×6×6 wave vectors. Distances are those of its static structure, with no thermal expansion.

#### Near contacts

Each row is a set of contacts that symmetry makes equal, in the first shell of its two elements. Two elements are listed if their shortest distance is within 1.25 times the larger of their nearest-neighbour distances. A shell ends at the widest gap in their distances that begins within 1.35 times the shortest. σ² is in Å². The last column is the share of the two atoms' separate motion at 300 K that their moving together removes.

| Pair | Length (Å) | In the primitive cell | σ² at 20 K | σ² at 100 K | σ² at 200 K | σ² at 300 K | σ² at 450 K | σ² at 600 K | Correlation |
| --- | --- | --- | --- | --- | --- | --- | --- | --- | --- |
| Sr–Cl | 2.869 | 4 | 0.0036 | 0.0043 | 0.0065 | 0.0090 | 0.0131 | 0.0173 | 75% |
| Sr–Cl | 2.909 | 4 | 0.0040 | 0.0049 | 0.0077 | 0.0110 | 0.0160 | 0.0212 | 74% |
| Sr–Cl | 2.939 | 4 | 0.0038 | 0.0048 | 0.0075 | 0.0107 | 0.0156 | 0.0205 | 67% |
| Sr–Cl | 2.950 | 2 | 0.0037 | 0.0047 | 0.0074 | 0.0104 | 0.0152 | 0.0201 | 64% |
| Sr–Cl | 2.963 | 4 | 0.0038 | 0.0050 | 0.0079 | 0.0113 | 0.0165 | 0.0217 | 67% |
| Sr–Cl | 2.980 | 2 | 0.0039 | 0.0053 | 0.0086 | 0.0122 | 0.0179 | 0.0237 | 55% |
| Sr–Cl | 2.984 | 2 | 0.0038 | 0.0051 | 0.0081 | 0.0115 | 0.0168 | 0.0223 | 57% |
| Sr–Cl | 2.990 | 4 | 0.0043 | 0.0058 | 0.0095 | 0.0136 | 0.0200 | 0.0264 | 69% |
| Sr–Cl | 2.992 | 4 | 0.0041 | 0.0054 | 0.0087 | 0.0125 | 0.0183 | 0.0241 | 63% |
| Sr–Cl | 3.607 | 2 | 0.0058 | 0.0130 | 0.0239 | 0.0353 | 0.0525 | 0.0697 | 8% |
| Rh–Cl | 2.317 | 2 | 0.0019 | 0.0020 | 0.0023 | 0.0029 | 0.0040 | 0.0052 | 91% |
| Rh–Cl | 2.341 | 4 | 0.0021 | 0.0021 | 0.0026 | 0.0033 | 0.0046 | 0.0059 | 89% |
| Rh–Cl | 2.342 | 2 | 0.0021 | 0.0022 | 0.0027 | 0.0034 | 0.0047 | 0.0061 | 90% |
| Rh–Cl | 2.349 | 4 | 0.0021 | 0.0022 | 0.0027 | 0.0035 | 0.0048 | 0.0062 | 89% |
| Rh–Cl | 2.352 | 2 | 0.0021 | 0.0022 | 0.0027 | 0.0035 | 0.0048 | 0.0062 | 90% |
| Rh–Cl | 2.357 | 2 | 0.0021 | 0.0022 | 0.0027 | 0.0034 | 0.0047 | 0.0061 | 89% |
| Rh–Cl | 2.359 | 4 | 0.0022 | 0.0022 | 0.0028 | 0.0036 | 0.0050 | 0.0065 | 88% |
| Rh–Cl | 2.363 | 4 | 0.0022 | 0.0023 | 0.0029 | 0.0037 | 0.0052 | 0.0067 | 88% |
| Cs–Cl | 3.324 | 4 | 0.0046 | 0.0069 | 0.0117 | 0.0170 | 0.0252 | 0.0334 | 60% |
| Cs–Cl | 3.431 | 4 | 0.0050 | 0.0086 | 0.0153 | 0.0223 | 0.0331 | 0.0439 | 58% |
| Cs–Cl | 3.439 | 4 | 0.0046 | 0.0079 | 0.0139 | 0.0203 | 0.0301 | 0.0400 | 50% |
| Cs–Cl | 3.454 | 4 | 0.0051 | 0.0083 | 0.0146 | 0.0212 | 0.0315 | 0.0418 | 52% |
| Cs–Cl | 3.454 | 2 | 0.0058 | 0.0113 | 0.0205 | 0.0302 | 0.0449 | 0.0597 | 64% |
| Cs–Cl | 3.477 | 4 | 0.0050 | 0.0088 | 0.0156 | 0.0228 | 0.0338 | 0.0449 | 40% |
| Cs–Cl | 3.482 | 2 | 0.0048 | 0.0095 | 0.0171 | 0.0251 | 0.0372 | 0.0495 | 35% |
| Cs–Cl | 3.493 | 4 | 0.0051 | 0.0087 | 0.0155 | 0.0227 | 0.0336 | 0.0447 | 47% |
| Cs–Cl | 3.515 | 4 | 0.0052 | 0.0096 | 0.0173 | 0.0253 | 0.0376 | 0.0499 | 41% |
| Cs–Cl | 3.525 | 4 | 0.0060 | 0.0109 | 0.0197 | 0.0290 | 0.0430 | 0.0572 | 49% |
| Cs–Cl | 3.595 | 4 | 0.0057 | 0.0113 | 0.0207 | 0.0304 | 0.0452 | 0.0601 | 40% |
| Cs–Cl | 3.614 | 4 | 0.0060 | 0.0112 | 0.0203 | 0.0298 | 0.0444 | 0.0590 | 33% |
| Cs–Cl | 3.615 | 4 | 0.0065 | 0.0131 | 0.0242 | 0.0357 | 0.0531 | 0.0707 | 33% |
| Cs–Cl | 3.622 | 4 | 0.0065 | 0.0131 | 0.0242 | 0.0357 | 0.0531 | 0.0706 | 32% |
| Cs–Cl | 3.626 | 4 | 0.0068 | 0.0142 | 0.0263 | 0.0388 | 0.0579 | 0.0770 | 34% |
| Cs–Cl | 3.630 | 4 | 0.0061 | 0.0126 | 0.0231 | 0.0341 | 0.0508 | 0.0675 | 35% |
| Cs–Cl | 3.639 | 4 | 0.0065 | 0.0136 | 0.0252 | 0.0372 | 0.0553 | 0.0736 | 27% |
| Cs–Cl | 3.668 | 4 | 0.0058 | 0.0116 | 0.0212 | 0.0312 | 0.0463 | 0.0616 | 32% |
| Cs–Cl | 3.712 | 4 | 0.0077 | 0.0188 | 0.0356 | 0.0528 | 0.0788 | 0.1049 | 34% |
| Cs–Cl | 3.782 | 2 | 0.0084 | 0.0201 | 0.0382 | 0.0567 | 0.0847 | 0.1127 | 27% |
| Cs–Cl | 3.866 | 4 | 0.0073 | 0.0184 | 0.0348 | 0.0515 | 0.0769 | 0.1024 | 16% |
| Cs–Cl | 4.071 | 2 | 0.0090 | 0.0243 | 0.0465 | 0.0692 | 0.1034 | 0.1376 | 10% |
| Cs–Cl | 4.168 | 4 | 0.0106 | 0.0314 | 0.0608 | 0.0906 | 0.1355 | 0.1805 | −2% |
| Cs–Cs | 3.662 | 1 | 0.0031 | 0.0060 | 0.0110 | 0.0163 | 0.0243 | 0.0323 | 65% |
| Cs–Cs | 3.901 | 1 | 0.0038 | 0.0088 | 0.0166 | 0.0247 | 0.0368 | 0.0490 | 48% |

Where a shell is narrow, a measurement sees its thermal σ² and the static variance of its lengths added together. By kind, and split at any gap of over 0.2 Å, these are:

| Pair | Contacts in the primitive cell | Mean length (Å) | Static variance (Å²) | Thermal σ² at 20 K (Å²) | At 300 K | Range of lengths (Å) | Range of σ² at 300 K |
| --- | --- | --- | --- | --- | --- | --- | --- |
| Sr–Cl from 2.87 Å | 30 | 2.949 | 0.0017 | 0.0039 | 0.0113 | 2.869 to 2.992 | 0.0090 to 0.0136 |
| Sr–Cl from 3.61 Å | 2 | 3.607 | 0.0000 | 0.0058 | 0.0353 | 3.607 to 3.607 | 0.0353 to 0.0353 |
| Rh–Cl | 24 | 2.349 | 0.0002 | 0.0021 | 0.0035 | 2.317 to 2.363 | 0.0029 to 0.0037 |
| Cs–Cl from 3.32 Å | 78 | 3.569 | 0.0153 | 0.0059 | 0.0315 | 3.324 to 3.866 | 0.0170 to 0.0567 |
| Cs–Cl from 4.07 Å | 6 | 4.136 | 0.0021 | 0.0100 | 0.0835 | 4.071 to 4.168 | 0.0692 to 0.0906 |
| Cs–Cs from 3.66 Å | 1 | 3.662 | 0.0000 | 0.0031 | 0.0163 | 3.662 to 3.662 | 0.0163 to 0.0163 |
| Cs–Cs from 3.90 Å | 1 | 3.901 | 0.0000 | 0.0038 | 0.0247 | 3.901 to 3.901 | 0.0247 to 0.0247 |

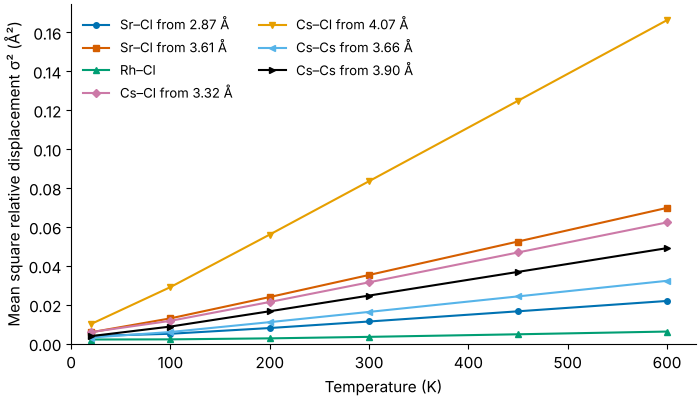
The mean σ² of each kind of near contact in S7. A stiff bond has a small value that rises slowly.

#### Pair distribution

Every pair within 13.5 Å adds a Gaussian of variance σ² at its distance. With ρᵢⱼ(r) the pairs of two elements per Å and per atom, each counted from both of its atoms, ρ the atoms per Å³ and w an element's weight, G(r) = Σ wᵢ·wⱼ·ρᵢⱼ(r)/(⟨w⟩²·r) − 4πr·ρ. Here ρ = 1/29.029. For X-rays w is taken as the atomic number, and for neutrons it is the natural element's scattering length in pymatgen's table. At 300 K, in 1/Å²:

| r (Å) | X-rays | neutrons |
| --- | --- | --- |
| 1.20 | −0.52 | −0.52 |
| 1.30 | −0.56 | −0.56 |
| 1.40 | −0.61 | −0.61 |
| 1.50 | −0.65 | −0.65 |
| 1.60 | −0.69 | −0.69 |
| 1.70 | −0.74 | −0.74 |
| 1.80 | −0.78 | −0.78 |
| 1.90 | −0.82 | −0.82 |
| 2.00 | −0.87 | −0.87 |
| 2.10 | −0.91 | −0.91 |
| 2.20 | −0.81 | −0.83 |
| 2.30 | 1.16 | 0.88 |
| 2.40 | 0.95 | 0.69 |
| 2.50 | −0.96 | −0.98 |
| 2.60 | −1.11 | −1.11 |
| 2.70 | −1.04 | −1.01 |
| 2.80 | −0.62 | −0.48 |
| 2.90 | −0.04 | 0.24 |
| 3.00 | −0.11 | 0.19 |
| 3.10 | −0.53 | −0.05 |
| 3.20 | −0.23 | 1.07 |
| 3.30 | 0.64 | 2.64 |
| 3.40 | 1.25 | 2.72 |
| 3.50 | 1.46 | 1.95 |
| 3.60 | 1.53 | 1.39 |
| 3.70 | 1.16 | 0.90 |
| 3.80 | 0.23 | 0.30 |
| 3.90 | −0.47 | −0.21 |
| 4.00 | −0.73 | −0.56 |
| 4.10 | −0.66 | −0.77 |
| 4.20 | −0.21 | −0.81 |
| 4.30 | 0.33 | −0.77 |
| 4.40 | 0.45 | −0.84 |
| 4.50 | 0.19 | −0.99 |
| 4.60 | −0.02 | −0.81 |
| 4.70 | −0.13 | −0.41 |
| 4.80 | −0.46 | −0.94 |
| 4.90 | −0.69 | −1.24 |
| 5.00 | −0.77 | −1.20 |
| 5.10 | −0.77 | −1.03 |
| 5.20 | −0.65 | −0.70 |
| 5.30 | −0.43 | −0.27 |
| 5.40 | −0.26 | 0.10 |
| 5.50 | −0.20 | 0.28 |
| 5.60 | −0.10 | 0.32 |
| 5.70 | 0.19 | 0.43 |
| 5.80 | 0.62 | 0.72 |
| 5.90 | 1.00 | 1.08 |
| 6.00 | 1.14 | 1.32 |
| 6.10 | 1.03 | 1.34 |
| 6.20 | 0.76 | 1.13 |
| 6.30 | 0.38 | 0.65 |
| 6.40 | −0.06 | 0.07 |
| 6.50 | −0.44 | −0.36 |
| 6.60 | −0.64 | −0.50 |
| 6.70 | −0.62 | −0.39 |
| 6.80 | −0.49 | −0.26 |
| 6.90 | −0.40 | −0.25 |
| 7.00 | −0.30 | −0.32 |
| 7.10 | −0.02 | −0.30 |
| 7.20 | 0.31 | −0.20 |
| 7.30 | 0.41 | −0.21 |
| 7.40 | 0.24 | −0.36 |
| 7.50 | −0.01 | −0.45 |
| 7.60 | −0.22 | −0.42 |
| 7.70 | −0.31 | −0.28 |
| 7.80 | −0.25 | −0.04 |
| 7.90 | −0.10 | 0.21 |
| 8.00 | 0.04 | 0.37 |

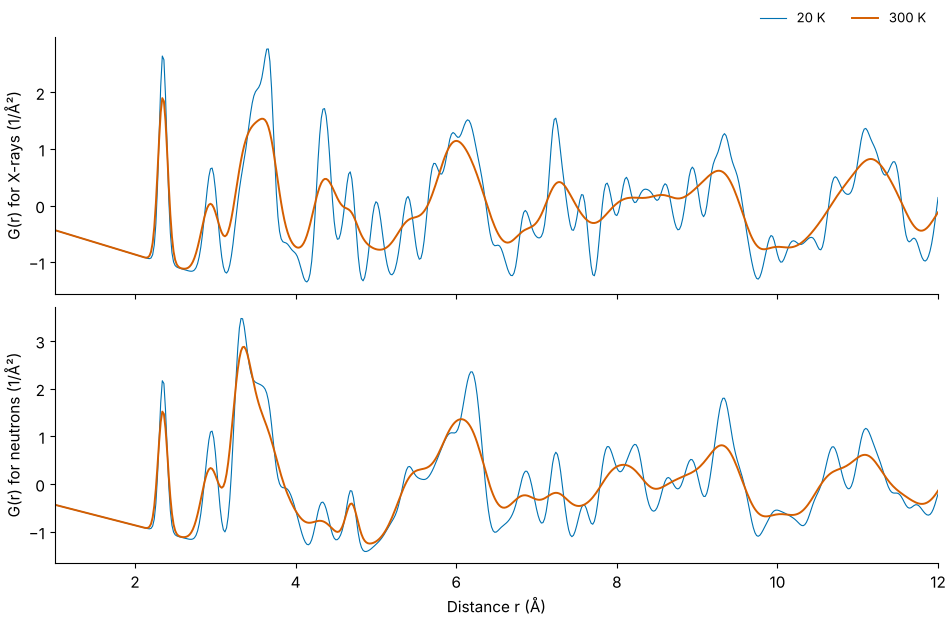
The reduced pair distribution function of S7 at 20 and 300 K, weighted for X-rays and for neutrons. The peaks' widths come from harmonic vibration alone, with no instrument's blur.

#### Kinetic energies and isotopes

An atom's kinetic energy K is half of its share of every mode's energy, and its mean force constant is its mass times its mean square angular frequency. K exceeds the classical 3kT/2 by an amount that, when hot, goes as the force constant over the mass, so among one element's sites the stiffest draws the heavy isotopes most. Modes too soft to count elsewhere are given their classical energy here. For a nominal isotope one unit heavier than the element's mean mass m, whether or not it has one, ln β = (K/kT − 3/2)/(m + 1), to first order in the mass. For the first site below at 300 K that is (41.923/25.852 − 1.5)/(35.45 + 1) = 3.34×10⁻³. Between two phases at equilibrium the difference of their 1000 ln β is the vibrational part of the fractionation, per thousand. In the heaviest elements the nucleus's size matters more.

| Element | Atoms | Nearest neighbour (Å) | K at 20 K (meV) | K at 300 K | K at 600 K | Force constant (N/m) | 1000 ln β at 300 K | At 600 K |
| --- | --- | --- | --- | --- | --- | --- | --- | --- |
| Cl | 4 | 2.349 | 17.914 | 41.923 | 79.158 | 91 | 3.34 | 0.85 |
| Cl | 2 | 2.342 | 17.714 | 41.938 | 79.167 | 91 | 3.35 | 0.85 |
| Cl | 2 | 2.352 | 15.210 | 41.313 | 78.848 | 73 | 2.69 | 0.69 |
| Cl | 4 | 2.869 | 14.060 | 40.601 | 78.475 | 52 | 1.93 | 0.49 |
| Cl | 4 | 2.359 | 16.556 | 41.556 | 78.970 | 80 | 2.95 | 0.75 |
| Cl | 4 | 2.341 | 18.115 | 41.990 | 79.193 | 93 | 3.41 | 0.87 |
| Cl | 4 | 2.363 | 16.518 | 41.534 | 78.958 | 79 | 2.92 | 0.74 |
| Cl | 2 | 2.317 | 16.535 | 41.746 | 79.074 | 86 | 3.15 | 0.81 |
| Cl | 2 | 2.357 | 18.241 | 42.046 | 79.221 | 94 | 3.47 | 0.88 |
| Sr | 2 | 2.869 | 11.623 | 40.130 | 78.238 | 95 | 0.59 | 0.15 |
| Sr | 2 | 2.909 | 10.631 | 39.928 | 78.136 | 81 | 0.50 | 0.13 |
| Rh | 2 | 2.341 | 19.315 | 42.903 | 79.674 | 349 | 1.54 | 0.39 |
| Rh | 2 | 2.317 | 19.498 | 43.003 | 79.727 | 358 | 1.57 | 0.40 |
| Cs | 2 | 3.454 | 5.911 | 39.093 | 77.714 | 33 | 0.09 | 0.02 |
| Cs | 2 | 3.439 | 5.692 | 39.069 | 77.702 | 31 | 0.08 | 0.02 |
| Cs | 2 | 3.454 | 4.896 | 38.981 | 77.658 | 21 | 0.06 | 0.01 |
| Cs | 2 | 3.324 | 6.040 | 39.124 | 77.730 | 37 | 0.10 | 0.03 |

### Limits

As a test, six supercells were drawn from the harmonic phonons' own distribution of displacements, with zero-point motion. This is the rms force that the harmonic constants miss in them, as a share of the whole, at the first of 100, 300 and 600 K where it passes 40%. A large share need not shift an element's mean frequency much.

| T (K) | All atoms of S7 | Cl | Sr | Rh | Cs |
| --- | --- | --- | --- | --- | --- |
| 600 | 38% | 38% | 44% | 25% | 55% |

The motion is harmonic, so the peaks are symmetric. These values have no error bar of their own. For Cs in S7 55% of the rms force isn't harmonic at 600 K, so that element's motion is rough from there. No separate long-range electric term is added to the phonons, so the splitting of longitudinal from transverse optical modes is missing at Γ and rough near it. The list of Cs–Cs contacts stops at a gap after 3.901 Å. The next, at 4.674 Å, is still a close one, so the count doesn't give the coordination number. Neutrons are strongly absorbed by natural Rh, and that absorption is left out.

## Optical properties of Cs2SrRhCl7 in polymorph S7

It is one ordered structure, in space group C2/m.

#### Set-up

The cell has 44 atoms, and these vectors in Å, which fix the axes x, y and z and all fractional coordinates: a₁ = (0.0000, 7.2766, 0.0000); a₂ = (-3.3529, 0.0000, 13.0377); a₃ = (13.6479, -3.6383, -0.0213). The ground state is that of r²SCAN+rVV10 in VASP, at 600 eV on a 4×2×2 mesh, with 376 valence electrons.

```
       N       E                     dE             d eps       ncg     rms          rms(c)
DAV:   1    -0.629546583158E+03   -0.62955E+03   -0.10328E+01  5430   0.930E+00    0.181E+01
DAV:   2    -0.629556666583E+03   -0.10083E-01   -0.52686E-01  7755   0.285E+00    0.998E+00
DAV:   3    -0.629549041150E+03    0.76254E-02   -0.16394E-01  6585   0.122E+00    0.924E-01
DAV:   4    -0.629549430882E+03   -0.38973E-03   -0.39464E-02  7095   0.869E-01    0.484E-01
DAV:   5    -0.629548471517E+03    0.95937E-03   -0.45528E-03  7065   0.310E-01    0.425E-01
DAV:   6    -0.629548439101E+03    0.32416E-04   -0.12818E-03  7560   0.830E-02    0.243E-01
DAV:   7    -0.629548426994E+03    0.12107E-04   -0.14110E-04  6645   0.385E-02    0.817E-02
DAV:   8    -0.629548445223E+03   -0.18230E-04   -0.15103E-04  6450   0.354E-02    0.203E-02
DAV:   9    -0.629548446871E+03   -0.16476E-05   -0.24782E-05  4455   0.173E-02
   1 F= -.62954845E+03 E0= -.62954845E+03  d E =-.162529E-17
```

Its density was then held while many empty bands were found on other meshes. ε₂ is the sum of the squared dipoles of all the vertical transitions at each energy, integrated by tetrahedra, and ε₁ follows from it by the Kramers–Kronig relation. This treats electrons and holes as independent, so it has no excitons, no local fields and no transitions that need a phonon. These are the optical run's main settings.

```
ENCUT = 600
NBANDS = 545
ISMEAR = -5
SIGMA = 0.03
METAGGA = R2SCAN
LUSE_VDW = True
BPARAM = 11.95
CPARAM = 0.0093
ICHARG = 11
LOPTICS = True
OMEGAMAX = 120
NEDOS = 12001
CSHIFT = 1e-06
```

#### Convergence

On the 2×2×2 mesh VASP's real part begins with the static tensor:

```
  frequency dependent      REAL DIELECTRIC FUNCTION (independent particle, no local field effects) density-density
     E(ev)        X           Y           Z          XY          YZ          ZX
    0.000000    3.594472    3.500372    3.570475   -0.000000    0.000000   -0.017770
```

On the 4×2×2 mesh VASP's real part begins with the static tensor:

```
  frequency dependent      REAL DIELECTRIC FUNCTION (independent particle, no local field effects) density-density
     E(ev)        X           Y           Z          XY          YZ          ZX
    0.000000    3.596686    3.488161    3.577639   -0.000000    0.000000   -0.017748
```

| Mesh | Distinct points | Bands | Complete to (eV) | Least direct gap (eV) | ε₁(0) along x | Along y | Along z | Mean |
| --- | --- | --- | --- | --- | --- | --- | --- | --- |
| 2×2×2 | 6 | 570 | 22.25 | 2.011 | 3.595 | 3.500 | 3.571 | 3.555 |
| 4×2×2 | 10 | 600 | 23.57 | 2.011 | 3.597 | 3.488 | 3.578 | 3.554 |

A run is complete up to its top band's lowest level, measured from the valence top. VASP rounds the number of bands up to suit its processors, so two meshes can have unlike numbers. The finer mesh is the one used from here on. As a check, the static limit was also summed directly from the dipoles at the mesh's points, as ε = 1 + (8π e²/V) Σ w r²/ΔE, where r² is the squared dipole as a mean over x, y and z, with e² = 14.400 eV Å, V = 1294.26 Å³ and w each point's weight with its spins. That gives 3.554, against 3.554 from VASP. Up to 20 eV, where both runs are complete, this sum is 3.453 on the coarser mesh and 3.445 on the finer. The table shows how this sum and the oscillator strengths build up with the transitions' energy.

| Up to (eV) | ε₁(0) so far | Electrons' worth of strength |
| --- | --- | --- |
| 3 | 1.025 | 0.15 |
| 4 | 1.272 | 3.37 |
| 5 | 1.475 | 6.90 |
| 6 | 1.775 | 15.24 |
| 7 | 1.826 | 17.36 |
| 8 | 1.959 | 24.53 |
| 9 | 2.192 | 40.35 |
| 10 | 2.391 | 57.19 |
| 12 | 2.714 | 93.70 |
| 14 | 3.015 | 141.63 |
| 16 | 3.277 | 196.22 |
| 18 | 3.387 | 225.67 |
| 20 | 3.445 | 245.31 |
| 22 | 3.480 | 259.80 |
| 24 | 3.519 | 278.95 |
| 26 | 3.537 | 289.53 |
| 28 | 3.544 | 294.35 |
| 30 | 3.548 | 297.25 |
| all | 3.554 | 308.09 |

A complete set of bands would give about the cell's 376 electrons, so 68 are missing, all in transitions above 23.57 eV. One electron's strength at the energy ΔE adds (4π e² ħ²/mV)/ΔE² = 1.07 eV²/ΔE² to the static permittivity. So the permittivity here is too low, by at most 68 × 1.07/23.57² = 0.13, and by less as far as those transitions lie higher.

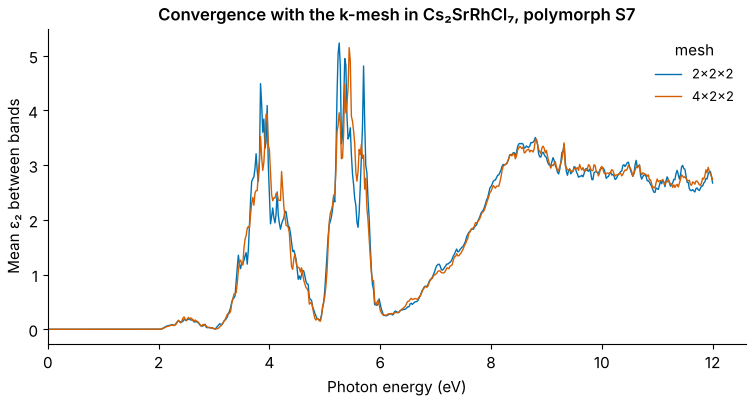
The mean ε₂ of transitions between bands on each k-mesh, as calculated, with no shift and no further smoothing.

#### The gap

The band edges were sought on the finer mesh and in a further run at the held density, at Γ and at the band edges' own points. These are VASP's levels in eV round the gap, where the edges and the least direct gap lie.

```
 k-point     2 :       0.0000    0.0000    0.5000
  band No.  band energies     occupation
    187       1.3611      2.00000
    188       1.4264      2.00000
    189       3.5737      0.00000
    190       3.7009      0.00000
 k-point     1 :       0.5000    0.0000    0.0000
  band No.  band energies     occupation
    187       1.3529      2.00000
    188       1.3846      2.00000
    189       3.3955      0.00000
    190       3.4144      0.00000
```

So r²SCAN+rVV10 has the valence top at (0, 0, 0.5) and the conduction bottom at (0.5, 0, 0), and its gap is 3.3955 − 1.4264 = 1.969 eV. The least direct gap is 2.011 eV, at (0.5, 0, 0).

A semilocal functional tends to make gaps too narrow, so the levels were calculated again in the hybrid HSE06. A gap needs fewer k-points than a spectrum does. It was run at 500 eV on a 2×2×2 mesh, with the band edges' own points added at no weight where the mesh lacks them. r²SCAN was run first with the same settings and no rVV10, to give the starting orbitals and a gap to compare with.

```
 k-point     5 :       0.0000    0.0000    0.5000
  band No.  band energies     occupation
    187       1.3772      2.00000
    188       1.4417      2.00000
    189       3.6034      0.00000
    190       3.7247      0.00000
 k-point     2 :       0.5000    0.0000    0.0000
  band No.  band energies     occupation
    187       1.3690      2.00000
    188       1.4000      2.00000
    189       3.4272      0.00000
    190       3.4454      0.00000
```

Its gap is 3.4272 − 1.4417 = 1.986 eV, and its least direct gap among these few points 2.027 eV. The hybrid then took these settings and cycles.

```
ENCUT = 500
NBANDS = 200
GGA = PE
LHFCALC = True
HFSCREEN = 0.20787
PRECFOCK = Fast
```

```
       N       E                     dE             d eps       ncg     rms          rms(c)
DAV:   1    -0.228895948825E+03   -0.22890E+03   -0.60246E+00  2840   0.104E+01    0.347E+01
DAV:   2    -0.228954548760E+03   -0.58600E-01   -0.59130E-01  3580   0.259E+00    0.303E+01
DAV:   3    -0.228958834352E+03   -0.42856E-02   -0.55406E-02  4080   0.880E-01    0.244E+01
DAV:   4    -0.228957932709E+03    0.90164E-03   -0.60901E-03  2740   0.231E-01    0.187E+01
DAV:   5    -0.228956656984E+03    0.12757E-02   -0.17993E-03  1600   0.230E-01    0.143E+01
DAV:   6    -0.228956444444E+03    0.21254E-03   -0.21891E-03  2000   0.166E-01    0.109E+01
DAV:   7    -0.228956430402E+03    0.14042E-04   -0.70825E-04  1560   0.124E-01
   1 F= -.22895643E+03 E0= -.22895643E+03  d E =-.691531E-11
```

These are its levels at every point that was run.

```
 k-point     1 :       0.0000    0.0000    0.0000
  band No.  band energies     occupation
    187       0.5114      2.00000
    188       0.5482      2.00000
    189       4.0824      0.00000
    190       4.1835      0.00000
 k-point     2 :       0.5000    0.0000    0.0000
  band No.  band energies     occupation
    187       0.4692      2.00000
    188       0.5103      2.00000
    189       3.8797      0.00000
    190       3.9005      0.00000
 k-point     3 :       0.0000    0.5000    0.0000
  band No.  band energies     occupation
    187       0.4704      2.00000
    188       0.5498      2.00000
    189       4.1318      0.00000
    190       4.1726      0.00000
 k-point     4 :       0.5000    0.5000    0.0000
  band No.  band energies     occupation
    187       0.4787      2.00000
    188       0.4918      2.00000
    189       3.9770      0.00000
    190       3.9809      0.00000
 k-point     5 :       0.0000    0.0000    0.5000
  band No.  band energies     occupation
    187       0.4845      2.00000
    188       0.5471      2.00000
    189       4.0474      0.00000
    190       4.1866      0.00000
 k-point     6 :       0.0000    0.5000    0.5000
  band No.  band energies     occupation
    187       0.4926      2.00000
    188       0.5448      2.00000
    189       4.0942      0.00000
    190       4.1870      0.00000
```

The valence top lies at (0, 0.5, 0) and the conduction bottom at (0.5, 0, 0), so the gap is 3.8797 − 0.5498 = 3.330 eV. Among these points the least direct gap is 3.369 eV, at (0.5, 0, 0). At the same settings the hybrid thus changes the gap by +1.344 eV. Those settings, with no rVV10, a lower cutoff and fewer points, take the gap from r²SCAN+rVV10's 1.969 to 1.986 eV, which no error bar here covers. Against the gap of the spectrum's own bands, HSE06's lies 3.3299 − 1.9691 = 1.3608 eV higher. Moving all their empty levels up by that puts their least direct gap at 2.011 + 1.361 = 3.37 eV.

For an error bar both were run again on a 2×1×1 mesh. First r²SCAN, then HSE06:

```
 k-point     3 :       0.0000    0.0000    0.5000
  band No.  band energies     occupation
    187       1.3780      2.00000
    188       1.4424      2.00000
    189       3.6032      0.00000
    190       3.7237      0.00000
 k-point     2 :       0.5000    0.0000    0.0000
  band No.  band energies     occupation
    187       1.3698      2.00000
    188       1.3994      2.00000
    189       3.4272      0.00000
    190       3.4455      0.00000
```

```
 k-point     1 :       0.0000    0.0000    0.0000
  band No.  band energies     occupation
    187       0.5111      2.00000
    188       0.5487      2.00000
    189       4.0830      0.00000
    190       4.1837      0.00000
 k-point     2 :       0.5000    0.0000    0.0000
  band No.  band energies     occupation
    187       0.4696      2.00000
    188       0.5098      2.00000
    189       3.8808      0.00000
    190       3.9017      0.00000
```

Here the gaps are 3.4272 − 1.4424 = 1.985 eV and 3.8808 − 0.5487 = 3.332 eV, so the hybrid's change is +1.347 eV. HSE06's gaps on the two meshes differ by |3.3299 − 3.3321| = 0.0022 eV.

Heavy atoms' orbitals make up part of the band edges, so r²SCAN was also run with spinors and spin–orbit coupling, self-consistently on a 2×1×1 mesh with the band edges' own points added. Without the coupling it gave edges that are already printed above. These are the edges with it, where each level holds one electron.

```
 k-point     1 :       0.0000    0.0000    0.0000
  band No.  band energies     occupation
    373       1.4204      1.00000
    374       1.4204      1.00000
    375       1.4917      1.00000
    376       1.4917      1.00000
    377       3.6351      0.00000
    378       3.6351      0.00000
    379       3.7242      0.00000
    380       3.7242      0.00000
 k-point     2 :       0.5000    0.0000    0.0000
  band No.  band energies     occupation
    373       1.4372      1.00000
    374       1.4373      1.00000
    375       1.4450      1.00000
    376       1.4450      1.00000
    377       3.4306      0.00000
    378       3.4306      0.00000
    379       3.4488      0.00000
    380       3.4488      0.00000
```

The gap goes from 3.4272 − 1.4424 = 1.985 eV to 3.4306 − 1.4917 = 1.939 eV, a change of -0.046 eV. Added to HSE06's gap, that gives 3.28 eV. The spectrum below leaves the coupling out.

#### Which transitions are allowed

A transition's oscillator strength along an axis is f = ΔE |r|² / (ħ²/2m), with r the dipole between its two states, read from VASP's file WAVEDER. It is added up over degenerate levels, for one spin. ħ²/2m is 3.810 eV Å². Here and below, physical constants are CODATA's. V1 is the highest filled band and C1 the lowest empty one. Here a transition counts as allowed if f reaches 0.05 along some axis, as forbidden if it stays under 0.001, and as weak in between. These are the lowest at the points of the further run, among those from at most the 11 highest filled bands to at most the 7 lowest empty ones, with r²SCAN+rVV10's own energies.

At (0.5, 0, 0):

| ΔE (eV) | From | To | r² along x, y, z (Å²) | f along x | f along y | f along z | Kind |
| --- | --- | --- | --- | --- | --- | --- | --- |
| 2.011 | V1 (Rh d 75% and Cl p 24%) | C1 (Rh d 76% and Cl p 20%) | 0.0002, 0.0006, 0.0001 | 0.0001 | 0.0003 | 0.0000 | forbidden |
| 2.030 | V1 (Rh d 75% and Cl p 24%) | C2 (Rh d 76% and Cl p 20%) | 0.0000, 0.0000, 0.0000 | 0.0000 | 0.0000 | 0.0000 | forbidden |
| 2.043 | V2 (Rh d 77% and Cl p 22%) | C1 (Rh d 76% and Cl p 20%) | 0.0000, 0.0000, 0.0000 | 0.0000 | 0.0000 | 0.0000 | forbidden |
| 2.046 | V3 (Rh d 76% and Cl p 23%) | C1 (Rh d 76% and Cl p 20%) | 0.0008, 0.0213, 0.0013 | 0.0004 | 0.0115 | 0.0007 | weak |
| 2.062 | V2 (Rh d 77% and Cl p 22%) | C2 (Rh d 76% and Cl p 20%) | 0.0003, 0.0227, 0.0069 | 0.0001 | 0.0123 | 0.0037 | weak |
| 2.065 | V3 (Rh d 76% and Cl p 23%) | C2 (Rh d 76% and Cl p 20%) | 0.0000, 0.0000, 0.0000 | 0.0000 | 0.0000 | 0.0000 | forbidden |
| 2.096 | V4 (Rh d 78% and Cl p 21%) | C1 (Rh d 76% and Cl p 20%) | 0.0000, 0.0000, 0.0000 | 0.0000 | 0.0000 | 0.0000 | forbidden |
| 2.115 | V4 (Rh d 78% and Cl p 21%) | C2 (Rh d 76% and Cl p 20%) | 0.0010, 0.0019, 0.0039 | 0.0006 | 0.0010 | 0.0022 | weak |
| 2.130 | V5 (Rh d 79% and Cl p 19%) | C1 (Rh d 76% and Cl p 20%) | 0.0000, 0.0000, 0.0000 | 0.0000 | 0.0000 | 0.0000 | forbidden |
| 2.132 | V6 (Rh d 80% and Cl p 19%) | C1 (Rh d 76% and Cl p 20%) | 0.0001, 0.0002, 0.0001 | 0.0000 | 0.0001 | 0.0001 | forbidden |
| 2.149 | V5 (Rh d 79% and Cl p 19%) | C2 (Rh d 76% and Cl p 20%) | 0.0000, 0.0027, 0.0003 | 0.0000 | 0.0015 | 0.0001 | weak |
| 2.151 | V6 (Rh d 80% and Cl p 19%) | C2 (Rh d 76% and Cl p 20%) | 0.0000, 0.0000, 0.0000 | 0.0000 | 0.0000 | 0.0000 | forbidden |

At (0, 0, 0.5):

| ΔE (eV) | From | To | r² along x, y, z (Å²) | f along x | f along y | f along z | Kind |
| --- | --- | --- | --- | --- | --- | --- | --- |
| 2.147 | V1 (Rh d 75% and Cl p 23%) | C1 (Rh d 74% and Cl p 22%) | 0.0000, 0.0000, 0.0000 | 0.0000 | 0.0000 | 0.0000 | forbidden |
| 2.213 | V2 (Rh d 75% and Cl p 23%) | C1 (Rh d 74% and Cl p 22%) | 0.0000, 0.0038, 0.0000 | 0.0000 | 0.0022 | 0.0000 | weak |
| 2.223 | V3+4 (Rh d 75% and Cl p 23%) | C1 (Rh d 74% and Cl p 22%) | 0.0091, 0.0000, 0.0011 | 0.0053 | 0.0000 | 0.0007 | weak |
| 2.258 | V5 (Rh d 76% and Cl p 22%) | C1 (Rh d 74% and Cl p 22%) | 0.0000, 0.0000, 0.0000 | 0.0000 | 0.0000 | 0.0000 | forbidden |
| 2.274 | V1 (Rh d 75% and Cl p 23%) | C2 (Rh d 72% and Cl p 24%) | 0.0000, 0.0048, 0.0000 | 0.0000 | 0.0029 | 0.0000 | weak |
| 2.313 | V1 (Rh d 75% and Cl p 23%) | C3 (Rh d 72% and Cl p 25%) | 0.0000, 0.0000, 0.0000 | 0.0000 | 0.0000 | 0.0000 | forbidden |
| 2.316 | V1 (Rh d 75% and Cl p 23%) | C4 (Rh d 72% and Cl p 25%) | 0.0126, 0.0000, 0.0010 | 0.0076 | 0.0000 | 0.0006 | weak |
| 2.326 | V6 (Rh d 78% and Cl p 20%) | C1 (Rh d 74% and Cl p 22%) | 0.0003, 0.0000, 0.0104 | 0.0002 | 0.0000 | 0.0063 | weak |
| 2.340 | V2 (Rh d 75% and Cl p 23%) | C2 (Rh d 72% and Cl p 24%) | 0.0000, 0.0000, 0.0000 | 0.0000 | 0.0000 | 0.0000 | forbidden |
| 2.347 | V7 (Rh d 78% and Cl p 19%) | C1 (Rh d 74% and Cl p 22%) | 0.0000, 0.0002, 0.0000 | 0.0000 | 0.0001 | 0.0000 | forbidden |
| 2.351 | V3+4 (Rh d 75% and Cl p 23%) | C2 (Rh d 72% and Cl p 24%) | 0.0000, 0.0000, 0.0005 | 0.0000 | 0.0000 | 0.0003 | forbidden |
| 2.378 | V2 (Rh d 75% and Cl p 23%) | C3 (Rh d 72% and Cl p 25%) | 0.0107, 0.0000, 0.0024 | 0.0067 | 0.0000 | 0.0015 | weak |

At Γ:

| ΔE (eV) | From | To | r² along x, y, z (Å²) | f along x | f along y | f along z | Kind |
| --- | --- | --- | --- | --- | --- | --- | --- |
| 2.183 | V1 (Rh d 74% and Cl p 24%) | C1 (Rh d 74% and Cl p 22%) | 0.0000, 0.0000, 0.0000 | 0.0000 | 0.0000 | 0.0000 | forbidden |
| 2.223 | V2 (Rh d 74% and Cl p 25%) | C1 (Rh d 74% and Cl p 22%) | 0.0000, 0.0000, 0.0000 | 0.0000 | 0.0000 | 0.0000 | forbidden |
| 2.247 | V3 (Rh d 76% and Cl p 22%) | C1 (Rh d 74% and Cl p 22%) | 0.0000, 0.0070, 0.0000 | 0.0000 | 0.0041 | 0.0000 | weak |
| 2.277 | V1 (Rh d 74% and Cl p 24%) | C2 (Rh d 72% and Cl p 24%) | 0.0000, 0.0023, 0.0000 | 0.0000 | 0.0014 | 0.0000 | weak |
| 2.285 | V4 (Rh d 76% and Cl p 22%) | C1 (Rh d 74% and Cl p 22%) | 0.0000, 0.0009, 0.0000 | 0.0000 | 0.0005 | 0.0000 | forbidden |
| 2.316 | V5 (Rh d 76% and Cl p 22%) | C1 (Rh d 74% and Cl p 22%) | 0.0000, 0.0000, 0.0000 | 0.0000 | 0.0000 | 0.0000 | forbidden |
| 2.317 | V2 (Rh d 74% and Cl p 25%) | C2 (Rh d 72% and Cl p 24%) | 0.0105, 0.0000, 0.0020 | 0.0064 | 0.0000 | 0.0012 | weak |
| 2.318 | V1 (Rh d 74% and Cl p 24%) | C3 (Rh d 72% and Cl p 25%) | 0.0000, 0.0000, 0.0000 | 0.0000 | 0.0000 | 0.0000 | forbidden |
| 2.321 | V1 (Rh d 74% and Cl p 24%) | C4 (Rh d 72% and Cl p 25%) | 0.0150, 0.0000, 0.0030 | 0.0092 | 0.0000 | 0.0018 | weak |
| 2.341 | V3 (Rh d 76% and Cl p 22%) | C2 (Rh d 72% and Cl p 24%) | 0.0000, 0.0000, 0.0000 | 0.0000 | 0.0000 | 0.0000 | forbidden |
| 2.353 | V6 (Rh d 78% and Cl p 20%) | C1 (Rh d 74% and Cl p 22%) | 0.0000, 0.0000, 0.0076 | 0.0000 | 0.0000 | 0.0047 | weak |
| 2.358 | V2 (Rh d 74% and Cl p 25%) | C3 (Rh d 72% and Cl p 25%) | 0.0000, 0.0000, 0.0000 | 0.0000 | 0.0000 | 0.0000 | forbidden |

The lowest transition, at (0.5, 0, 0), goes from Rh d 75% and Cl p 24% to Rh d 76% and Cl p 20%. It is forbidden. None of the transitions listed is allowed.

#### The spectrum

These are rows of VASP's imaginary part, every 0.1 eV and then every 0.5, on the 4×2×2 mesh, from just under the gap, before any shift.

```
  frequency dependent IMAGINARY DIELECTRIC FUNCTION (independent particle, no local field effects) density-density
     E(ev)      X         Y         Z        XY        YZ        ZX
    1.800000    0.000000    0.000000    0.000000    0.000000    0.000000    0.000000
    1.900000    0.000000    0.000000    0.000000    0.000000    0.000000    0.000000
    2.000000    0.000000    0.000000    0.000000    0.000000    0.000000    0.000000
    2.100000    0.009327    0.059633    0.013300    0.000000    0.000000    0.001016
    2.200000    0.044222    0.110799    0.040038    0.000000    0.000000    0.004987
    2.300000    0.128068    0.050913    0.084906   -0.000000    0.000000   -0.009247
    2.400000    0.146822    0.053754    0.095504    0.000000    0.000000    0.048645
    2.500000    0.149966    0.108513    0.204180   -0.000000    0.000000   -0.062302
    2.600000    0.205735    0.203807    0.195851   -0.000000    0.000000   -0.059894
    2.700000    0.157319    0.130862    0.141226   -0.000000    0.000000   -0.005892
    2.800000    0.076368    0.055004    0.138205   -0.000000    0.000000   -0.005973
    2.900000    0.024216    0.011929    0.061151    0.000000    0.000000    0.000362
    3.000000    0.003822    0.003300    0.024102   -0.000000    0.000000   -0.001978
    3.100000    0.008085    0.072259    0.034784    0.000000    0.000000    0.006507
    3.200000    0.073569    0.183676    0.265911    0.000000    0.000000    0.022034
    3.300000    0.241846    0.279734    0.423094   -0.000000    0.000000   -0.014510
    3.400000    0.591483    0.467287    0.911135    0.000000    0.000000    0.117903
    3.500000    1.265653    0.876477    1.450711   -0.000000    0.000000   -0.088218
    3.600000    1.967225    1.712944    1.963144   -0.000000    0.000000   -0.549895
    3.700000    3.046511    1.470666    2.885771    0.000000    0.000000    0.346542
    3.800000    4.431437    2.187159    2.209755    0.000000    0.000000    0.232425
    3.900000    5.617347    1.597251    1.935143    0.000000    0.000000    0.056266
    4.000000    4.221807    2.635516    2.806995    0.000000    0.000000    0.381739
    4.100000    1.598137    2.952743    2.617451   -0.000000    0.000000   -0.150539
    4.200000    2.096551    2.145176    2.619036   -0.000000    0.000000   -0.441613
    4.300000    1.372812    2.279448    1.994666   -0.000000    0.000000   -0.305997
    4.400000    0.833352    1.555197    1.006153   -0.000000    0.000000   -0.038744
    4.500000    0.707610    1.524756    1.131300   -0.000000    0.000000   -0.068920
    4.600000    1.045390    0.872492    1.038112   -0.000000    0.000000   -0.017992
    4.700000    0.736911    0.744226    0.700360   -0.000000    0.000000   -0.033179
    4.800000    0.293157    0.311011    0.248220    0.000000    0.000000    0.044918
    4.900000    0.232231    0.130942    0.083587    0.000000    0.000000    0.003874
    5.000000    0.406019    0.383104    1.008127    0.000000    0.000000    0.012594
    5.100000    1.411224    1.066358    3.920524    0.000000    0.000000    0.035717
    5.200000    2.515559    2.641628    3.319995    0.000000    0.000000    0.135194
    5.300000    2.555963    2.942234    3.591681   -0.000000    0.000000   -0.932135
    5.400000    4.788198    4.635126    3.274691   -0.000000    0.000000   -0.987349
    5.500000    5.527378    4.756494    1.954630    0.000000    0.000000    0.776708
    5.600000    2.452968    3.646128    2.209294    0.000000    0.000000    0.104786
    5.700000    1.839171    4.286496    3.867967    0.000000    0.000000    0.273055
    5.800000    0.439691    1.187690    3.237456    0.000000    0.000000    0.147125
    5.900000    0.558844    0.292331    0.649453    0.000000    0.000000    0.278167
    6.000000    0.318772    0.291012    0.423376    0.000000    0.000000    0.079229
    6.100000    0.188759    0.328843    0.261826    0.000000    0.000000    0.039578
    6.200000    0.174830    0.378117    0.263472    0.000000    0.000000    0.018111
    6.300000    0.233749    0.308500    0.371894    0.000000    0.000000    0.023780
    6.400000    0.345194    0.370365    0.414534    0.000000    0.000000    0.004182
    6.500000    0.686693    0.304675    0.543835   -0.000000    0.000000   -0.054317
    6.600000    0.748475    0.339717    0.561430   -0.000000    0.000000   -0.040356
    6.700000    0.705878    0.432711    0.645870    0.000000    0.000000    0.002718
    6.800000    1.031032    0.545883    0.740469    0.000000    0.000000    0.134370
    6.900000    1.149144    0.725371    0.788888    0.000000    0.000000    0.081467
    7.000000    1.362088    0.840295    0.858060    0.000000    0.000000    0.060152
    7.100000    1.283393    0.952810    0.869435    0.000000    0.000000    0.047994
    7.200000    1.346418    1.080368    0.940274   -0.000000    0.000000   -0.017778
    7.300000    1.256187    1.328402    0.929516    0.000000    0.000000    0.093631
    7.400000    1.330090    1.597953    1.097373    0.000000    0.000000    0.091275
    7.500000    1.445907    1.560904    1.402839    0.000000    0.000000    0.002996
    7.600000    1.787532    1.646966    1.846475   -0.000000    0.000000   -0.032384
    7.700000    1.835980    1.809957    1.942014    0.000000    0.000000    0.058013
    7.800000    1.901605    1.847407    2.357471    0.000000    0.000000    0.097051
    7.900000    2.348688    1.891968    2.457120    0.000000    0.000000    0.249365
    8.000000    2.559283    2.345400    2.621496    0.000000    0.000000    0.124326
    8.100000    2.692063    2.575334    2.556820   -0.000000    0.000000   -0.011639
    8.200000    3.018892    2.565816    3.166864   -0.000000    0.000000   -0.216922
    8.300000    3.222824    2.650082    3.322577   -0.000000    0.000000   -0.078462
    8.400000    3.327986    2.918794    3.410276   -0.000000    0.000000   -0.145474
    8.500000    3.061420    3.411889    3.445486    0.000000    0.000000    0.029750
    8.600000    3.054809    3.270591    3.322775    0.000000    0.000000    0.036579
    8.700000    3.089717    3.257217    3.346674   -0.000000    0.000000   -0.073175
    8.800000    3.218822    3.619364    3.556494   -0.000000    0.000000   -0.057251
    8.900000    3.031829    3.277620    3.277388   -0.000000    0.000000   -0.033455
    9.000000    3.105343    3.366095    3.405677   -0.000000    0.000000   -0.068013
    9.100000    2.888891    2.849326    3.356606   -0.000000    0.000000   -0.023409
    9.200000    2.663872    3.004182    3.028060   -0.000000    0.000000   -0.149514
    9.300000    3.049207    3.118945    3.322891   -0.000000    0.000000   -0.092735
    9.400000    2.924413    2.965473    2.831096    0.000000    0.000000    0.096138
    9.500000    2.904977    2.985439    2.934479   -0.000000    0.000000   -0.024278
    9.600000    3.112111    3.172389    2.918815    0.000000    0.000000    0.012661
    9.700000    3.015690    2.828785    2.796405   -0.000000    0.000000   -0.074493
    9.800000    2.952450    2.976992    2.867540   -0.000000    0.000000   -0.269949
    9.900000    2.912865    3.055235    2.695842   -0.000000    0.000000   -0.123756
   10.000000    3.144049    3.028799    2.776219    0.000000    0.000000    0.047847
   10.100000    3.078847    3.045195    2.471942    0.000000    0.000000    0.034948
   10.200000    3.048015    3.037845    2.663186   -0.000000    0.000000   -0.121035
   10.300000    2.840216    3.185811    2.479463   -0.000000    0.000000   -0.025008
   10.400000    3.134193    2.941122    2.524270   -0.000000    0.000000   -0.033804
   10.500000    3.201609    3.150285    2.452659   -0.000000    0.000000   -0.038095
   10.600000    2.886185    3.159153    2.622791    0.000000    0.000000    0.008838
   10.700000    2.869475    3.042779    2.673513    0.000000    0.000000    0.061954
   10.800000    2.841916    2.991287    2.670062   -0.000000    0.000000   -0.071911
   10.900000    2.537939    2.998352    2.435370   -0.000000    0.000000   -0.178236
   11.000000    2.665743    3.064562    2.591546   -0.000000    0.000000   -0.224515
   11.100000    2.831820    2.696469    2.707131   -0.000000    0.000000   -0.019267
   11.200000    2.833338    2.985041    2.462800    0.000000    0.000000    0.049938
   11.300000    2.598350    2.797108    2.584449   -0.000000    0.000000   -0.157342
   11.400000    2.615233    2.756197    2.634286   -0.000000    0.000000   -0.015028
   11.500000    2.975487    2.768326    2.661597   -0.000000    0.000000   -0.228704
   11.600000    2.710429    2.563702    2.670071   -0.000000    0.000000   -0.102123
   11.700000    2.883919    2.530421    2.755083    0.000000    0.000000    0.149481
   11.800000    2.632051    2.654784    2.688399   -0.000000    0.000000   -0.168623
   11.900000    3.075887    2.798454    2.550120   -0.000000    0.000000   -0.155680
   12.000000    2.777708    2.607312    2.824864   -0.000000    0.000000   -0.098791
   12.500000    2.837164    2.466607    3.392767    0.000000    0.000000    0.178693
   13.000000    3.437387    2.646179    3.304110    0.000000    0.000000   -0.003418
   13.500000    2.779584    2.976105    3.372683   -0.000000    0.000000   -0.017359
   14.000000    3.575271    3.341533    4.018872    0.000000    0.000000    0.211255
   14.500000    3.145222    3.959379    3.226504    0.000000    0.000000    0.166256
   15.000000    3.048653    3.270570    2.789256    0.000000    0.000000    0.132731
   15.500000    2.747526    2.922976    2.529014   -0.000000    0.000000   -0.028702
   16.000000    2.341576    2.205522    2.143703   -0.000000    0.000000   -0.156941
   16.500000    1.778546    1.682065    1.803211   -0.000000    0.000000   -0.117324
   17.000000    1.385948    1.274017    1.533427    0.000000    0.000000    0.003245
   17.500000    1.177018    1.161114    1.126375    0.000000    0.000000    0.047031
   18.000000    1.185487    1.052876    1.130906   -0.000000    0.000000   -0.035030
   18.500000    1.059301    0.928380    0.947313    0.000000    0.000000    0.053266
   19.000000    0.912616    0.881896    0.916152    0.000000    0.000000    0.050725
   19.500000    0.758285    0.754041    0.731173   -0.000000    0.000000   -0.026122
   20.000000    0.710809    0.646965    0.609084   -0.000000    0.000000   -0.006027
   20.500000    0.566764    0.650915    0.554887   -0.000000    0.000000   -0.028805
   21.000000    0.523436    0.584337    0.522656   -0.000000    0.000000   -0.036430
   21.500000    0.532599    0.607151    0.558095    0.000000    0.000000    0.017244
   22.000000    0.580032    0.745282    0.558022    0.000000    0.000000    0.059881
   22.500000    0.625513    0.649743    0.671733   -0.000000    0.000000   -0.002659
   23.000000    0.906639    0.650751    0.892516   -0.000000    0.000000   -0.156027
   23.500000    0.788917    0.697224    0.672186    0.000000    0.000000    0.009323
```

Every transition under 30 eV was moved up by the 1.361 eV that brings the gap to HSE06's, with its dipole kept, and ε₁ was found again. That takes the mean static permittivity from 3.55 to 3.18, with principal values from 3.13 to 3.22.

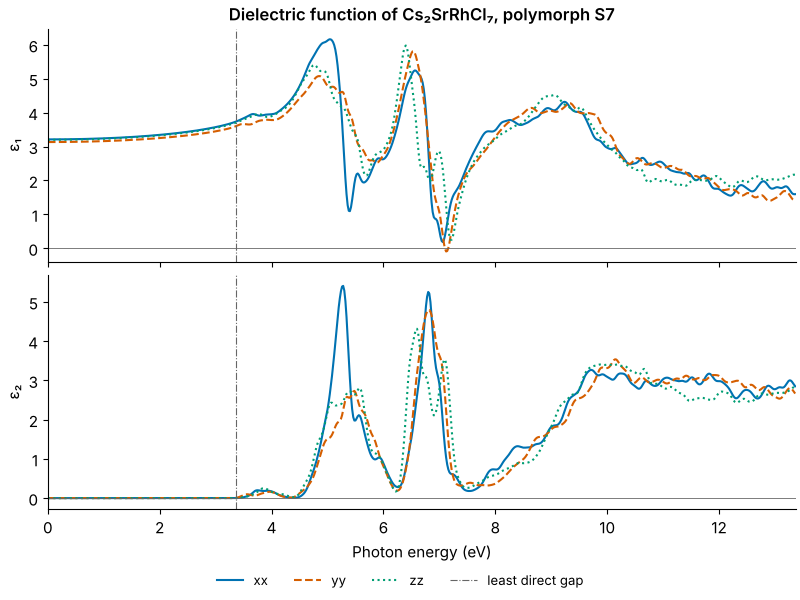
The real (top) and imaginary (bottom) diagonal parts of the dielectric tensor from independent transitions in r²SCAN+rVV10, moved up by 1.36 eV to HSE06's gap, smoothed by 0.05 eV.

The table gives the tensor that results, in the axes above, each value as a mean over 0.02 eV. The complex index is n + ik = √ε, the absorption coefficient is α = 4πk/λ, and the reflectance face on is |(√ε − 1)/(√ε + 1)|². In the table n, k and α are those of the mean of the tensor's diagonal, and R is the mean over its three principal polarisations.

| Energy (eV) | ε₁ xx | ε₁ yy | ε₁ zz | ε₁ xz | ε₂ xx | ε₂ yy | ε₂ zz | ε₂ xz | n | k | α (1/µm) | R (%) |
| --- | --- | --- | --- | --- | --- | --- | --- | --- | --- | --- | --- | --- |
| 0.0 | 3.21 | 3.13 | 3.20 | -0.01 | 0.00 | 0.00 | 0.00 | 0.00 | 1.783 | 0.000 | 0.00 | 7.9 |
| 0.5 | 3.22 | 3.14 | 3.21 | -0.01 | 0.00 | 0.00 | 0.00 | 0.00 | 1.785 | 0.000 | 0.00 | 7.9 |
| 1.0 | 3.24 | 3.16 | 3.23 | -0.01 | 0.00 | 0.00 | 0.00 | 0.00 | 1.791 | 0.000 | 0.00 | 8.0 |
| 1.5 | 3.28 | 3.20 | 3.27 | -0.01 | 0.00 | 0.00 | 0.00 | 0.00 | 1.802 | 0.000 | 0.00 | 8.2 |
| 2.0 | 3.34 | 3.25 | 3.33 | -0.02 | 0.00 | 0.00 | 0.00 | 0.00 | 1.819 | 0.000 | 0.00 | 8.4 |
| 2.4 | 3.41 | 3.31 | 3.40 | -0.02 | 0.00 | 0.00 | 0.00 | 0.00 | 1.837 | 0.000 | 0.00 | 8.7 |
| 2.5 | 3.44 | 3.33 | 3.42 | -0.02 | 0.00 | 0.00 | 0.00 | 0.00 | 1.842 | 0.000 | 0.00 | 8.8 |
| 2.6 | 3.46 | 3.35 | 3.44 | -0.02 | 0.00 | 0.00 | 0.00 | 0.00 | 1.848 | 0.000 | 0.00 | 8.9 |
| 2.7 | 3.48 | 3.37 | 3.46 | -0.02 | 0.00 | 0.00 | 0.00 | 0.00 | 1.854 | 0.000 | 0.00 | 9.0 |
| 2.8 | 3.51 | 3.39 | 3.49 | -0.02 | 0.00 | 0.00 | 0.00 | 0.00 | 1.861 | 0.000 | 0.00 | 9.1 |
| 2.9 | 3.54 | 3.42 | 3.52 | -0.02 | 0.00 | 0.00 | 0.00 | 0.00 | 1.869 | 0.000 | 0.00 | 9.2 |
| 3.0 | 3.57 | 3.45 | 3.55 | -0.02 | 0.00 | 0.00 | 0.00 | 0.00 | 1.877 | 0.000 | 0.00 | 9.3 |
| 3.1 | 3.61 | 3.48 | 3.58 | -0.02 | 0.00 | 0.00 | 0.00 | 0.00 | 1.886 | 0.000 | 0.00 | 9.4 |
| 3.2 | 3.65 | 3.52 | 3.62 | -0.02 | 0.00 | 0.00 | 0.00 | 0.00 | 1.896 | 0.000 | 0.00 | 9.6 |
| 3.3 | 3.70 | 3.56 | 3.67 | -0.02 | 0.00 | 0.00 | 0.00 | 0.00 | 1.908 | 0.000 | 0.00 | 9.8 |
| 3.4 | 3.76 | 3.63 | 3.73 | -0.02 | 0.00 | 0.00 | 0.00 | 0.00 | 1.925 | 0.000 | 0.01 | 10.0 |
| 3.5 | 3.84 | 3.67 | 3.79 | -0.02 | 0.02 | 0.09 | 0.02 | 0.00 | 1.941 | 0.012 | 0.41 | 10.2 |
| 3.6 | 3.91 | 3.63 | 3.86 | -0.03 | 0.05 | 0.11 | 0.06 | 0.01 | 1.950 | 0.019 | 0.69 | 10.4 |
| 3.7 | 4.01 | 3.71 | 3.93 | -0.03 | 0.24 | 0.05 | 0.12 | 0.01 | 1.971 | 0.035 | 1.32 | 10.7 |
| 3.8 | 3.93 | 3.79 | 3.99 | -0.12 | 0.21 | 0.14 | 0.26 | -0.03 | 1.977 | 0.051 | 1.97 | 10.8 |
| 3.9 | 3.97 | 3.80 | 3.85 | -0.02 | 0.19 | 0.13 | 0.33 | -0.05 | 1.968 | 0.055 | 2.17 | 10.7 |
| 4.0 | 3.98 | 3.77 | 3.90 | 0.02 | 0.15 | 0.16 | 0.13 | -0.01 | 1.971 | 0.038 | 1.54 | 10.7 |
| 4.1 | 3.98 | 3.77 | 3.96 | 0.00 | 0.08 | 0.13 | 0.09 | 0.01 | 1.976 | 0.025 | 1.03 | 10.8 |
| 4.2 | 4.12 | 3.89 | 4.07 | -0.02 | 0.05 | 0.05 | 0.11 | -0.03 | 2.007 | 0.017 | 0.73 | 11.2 |
| 4.3 | 4.29 | 4.04 | 4.22 | -0.01 | 0.02 | 0.01 | 0.04 | -0.01 | 2.045 | 0.006 | 0.24 | 11.8 |
| 4.4 | 4.49 | 4.23 | 4.42 | 0.00 | 0.00 | 0.01 | 0.01 | 0.00 | 2.093 | 0.001 | 0.06 | 12.5 |
| 4.5 | 4.77 | 4.43 | 4.78 | 0.00 | 0.02 | 0.13 | 0.09 | 0.01 | 2.158 | 0.019 | 0.86 | 13.4 |
| 4.6 | 5.13 | 4.59 | 5.02 | -0.02 | 0.15 | 0.24 | 0.42 | 0.01 | 2.217 | 0.061 | 2.85 | 14.3 |
| 4.7 | 5.62 | 4.80 | 5.30 | 0.09 | 0.55 | 0.42 | 0.66 | 0.18 | 2.292 | 0.118 | 5.64 | 15.5 |
| 4.8 | 5.93 | 5.11 | 5.52 | -0.23 | 0.92 | 0.77 | 1.52 | -0.14 | 2.360 | 0.226 | 11.01 | 16.8 |
| 4.9 | 6.26 | 5.17 | 5.27 | -0.25 | 1.38 | 1.39 | 1.62 | 0.06 | 2.379 | 0.307 | 15.27 | 17.3 |
| 5.0 | 6.10 | 4.72 | 5.25 | 0.26 | 2.01 | 1.53 | 2.02 | -0.28 | 2.348 | 0.395 | 20.01 | 17.3 |
| 5.1 | 6.09 | 4.83 | 4.41 | 0.11 | 3.49 | 1.64 | 2.30 | 0.27 | 2.323 | 0.534 | 27.58 | 17.9 |
| 5.2 | 4.93 | 4.52 | 4.34 | -0.18 | 5.57 | 2.16 | 2.78 | 0.24 | 2.278 | 0.769 | 40.54 | 19.6 |
| 5.3 | 2.47 | 5.18 | 4.39 | -0.01 | 6.38 | 2.68 | 2.69 | -0.10 | 2.193 | 0.893 | 47.95 | 21.5 |
| 5.4 | 0.46 | 3.92 | 3.64 | -0.44 | 2.74 | 2.11 | 2.60 | 0.32 | 1.777 | 0.698 | 38.22 | 16.5 |
| 5.5 | 2.43 | 2.88 | 3.45 | -0.57 | 1.80 | 3.10 | 2.55 | -0.28 | 1.838 | 0.676 | 37.67 | 13.6 |
| 5.6 | 1.87 | 2.80 | 2.37 | 0.03 | 2.35 | 2.14 | 3.21 | -0.51 | 1.706 | 0.752 | 42.66 | 13.6 |
| 5.7 | 2.05 | 2.66 | 2.12 | 0.15 | 1.64 | 2.14 | 1.82 | -0.29 | 1.615 | 0.578 | 33.39 | 10.0 |
| 5.8 | 2.46 | 2.83 | 2.77 | 0.07 | 1.21 | 1.40 | 1.22 | -0.01 | 1.682 | 0.379 | 22.30 | 8.3 |
| 5.9 | 2.79 | 2.45 | 2.78 | 0.08 | 1.16 | 1.04 | 1.17 | -0.11 | 1.670 | 0.336 | 20.08 | 7.8 |
| 6.0 | 2.59 | 2.76 | 2.86 | 0.08 | 0.82 | 0.75 | 0.92 | -0.03 | 1.672 | 0.248 | 15.09 | 7.1 |
| 6.1 | 2.95 | 3.05 | 3.23 | -0.04 | 0.49 | 0.44 | 0.50 | -0.04 | 1.759 | 0.135 | 8.36 | 7.8 |
| 6.2 | 3.38 | 3.56 | 3.86 | -0.03 | 0.25 | 0.17 | 0.09 | 0.00 | 1.897 | 0.044 | 2.79 | 9.6 |
| 6.3 | 3.98 | 4.34 | 5.25 | -0.06 | 0.22 | 0.20 | 0.27 | 0.01 | 2.127 | 0.054 | 3.46 | 13.0 |
| 6.4 | 4.86 | 5.19 | 6.49 | -0.04 | 0.62 | 0.70 | 1.81 | 0.01 | 2.359 | 0.221 | 14.34 | 16.7 |
| 6.5 | 5.05 | 5.93 | 4.60 | -0.19 | 1.28 | 1.57 | 3.95 | -0.03 | 2.330 | 0.487 | 32.05 | 18.3 |
| 6.6 | 5.47 | 5.44 | 3.45 | -0.62 | 2.46 | 3.51 | 5.22 | -0.26 | 2.330 | 0.800 | 53.50 | 21.3 |
| 6.7 | 5.78 | 4.82 | 2.85 | -0.17 | 3.39 | 5.11 | 2.18 | -0.92 | 2.259 | 0.788 | 53.53 | 19.2 |
| 6.8 | 4.01 | 2.97 | 1.92 | 1.08 | 6.63 | 5.22 | 3.51 | -0.15 | 2.107 | 1.215 | 83.72 | 24.2 |
| 6.9 | 0.41 | 1.26 | 2.47 | 0.15 | 3.63 | 4.77 | 1.81 | 0.24 | 1.590 | 1.070 | 74.82 | 19.8 |
| 7.0 | 0.58 | 1.24 | 3.18 | 0.12 | 3.69 | 3.37 | 2.54 | -0.20 | 1.624 | 0.985 | 69.87 | 19.0 |
| 7.1 | 0.38 | -0.46 | 1.83 | 0.24 | 1.36 | 2.80 | 4.09 | -0.07 | 1.303 | 1.056 | 76.00 | 20.3 |
| 7.2 | 1.48 | 0.32 | -0.15 | 0.28 | 0.57 | 0.67 | 1.91 | 0.24 | 0.932 | 0.563 | 41.06 | 10.7 |
| 7.3 | 1.75 | 1.40 | 1.08 | -0.04 | 0.57 | 0.35 | 0.54 | 0.25 | 1.204 | 0.202 | 14.98 | 1.8 |
| 7.4 | 2.02 | 1.92 | 1.60 | -0.04 | 0.24 | 0.30 | 0.28 | 0.07 | 1.362 | 0.101 | 7.56 | 2.6 |
| 7.5 | 2.45 | 2.27 | 2.15 | -0.02 | 0.18 | 0.40 | 0.26 | 0.01 | 1.516 | 0.092 | 7.00 | 4.4 |
| 7.6 | 2.80 | 2.42 | 2.53 | 0.01 | 0.17 | 0.42 | 0.30 | 0.01 | 1.610 | 0.092 | 7.06 | 5.6 |
| 7.7 | 3.09 | 2.66 | 2.77 | 0.00 | 0.26 | 0.30 | 0.38 | 0.00 | 1.688 | 0.093 | 7.29 | 6.7 |
| 7.8 | 3.42 | 2.82 | 2.97 | -0.01 | 0.45 | 0.32 | 0.45 | -0.02 | 1.756 | 0.116 | 9.17 | 7.7 |
| 7.9 | 3.46 | 3.07 | 3.09 | 0.03 | 0.74 | 0.33 | 0.57 | -0.03 | 1.797 | 0.152 | 12.15 | 8.4 |
| 8.0 | 3.43 | 3.28 | 3.21 | 0.10 | 0.74 | 0.36 | 0.58 | -0.05 | 1.826 | 0.153 | 12.44 | 8.8 |
| 8.1 | 3.77 | 3.48 | 3.38 | 0.15 | 0.79 | 0.47 | 0.66 | 0.05 | 1.890 | 0.170 | 13.99 | 9.8 |
| 8.2 | 3.72 | 3.67 | 3.43 | 0.04 | 0.99 | 0.58 | 0.73 | 0.14 | 1.910 | 0.201 | 16.69 | 10.2 |
| 8.3 | 3.79 | 3.78 | 3.57 | 0.01 | 1.23 | 0.75 | 0.80 | 0.05 | 1.941 | 0.239 | 20.11 | 10.9 |
| 8.4 | 3.66 | 3.87 | 3.65 | 0.00 | 1.37 | 0.89 | 0.91 | 0.10 | 1.950 | 0.271 | 23.10 | 11.2 |
| 8.5 | 3.65 | 3.95 | 3.72 | -0.03 | 1.25 | 0.96 | 0.87 | -0.02 | 1.960 | 0.262 | 22.60 | 11.2 |
| 8.6 | 3.70 | 4.15 | 3.86 | 0.08 | 1.25 | 1.18 | 0.89 | 0.05 | 1.996 | 0.277 | 24.18 | 11.8 |
| 8.7 | 3.88 | 4.11 | 4.12 | 0.02 | 1.43 | 1.51 | 1.02 | 0.08 | 2.035 | 0.324 | 28.59 | 12.7 |
| 8.8 | 3.94 | 3.97 | 4.35 | -0.05 | 1.36 | 1.55 | 1.20 | 0.05 | 2.049 | 0.334 | 29.83 | 12.9 |
| 8.9 | 4.15 | 4.04 | 4.46 | 0.05 | 1.57 | 1.57 | 1.55 | 0.05 | 2.087 | 0.375 | 33.79 | 13.7 |
| 9.0 | 4.09 | 4.09 | 4.46 | 0.06 | 1.88 | 1.77 | 1.82 | 0.08 | 2.098 | 0.435 | 39.66 | 14.2 |
| 9.1 | 4.06 | 3.97 | 4.53 | 0.04 | 1.79 | 1.79 | 2.23 | 0.04 | 2.098 | 0.462 | 42.62 | 14.4 |
| 9.2 | 4.31 | 4.13 | 4.25 | 0.09 | 2.02 | 1.90 | 2.49 | 0.19 | 2.118 | 0.505 | 47.08 | 15.1 |
| 9.3 | 4.25 | 4.32 | 4.19 | -0.14 | 2.56 | 2.01 | 2.51 | 0.24 | 2.135 | 0.553 | 52.12 | 15.8 |
| 9.4 | 4.05 | 4.19 | 4.00 | -0.22 | 2.63 | 2.51 | 2.74 | 0.17 | 2.113 | 0.621 | 59.20 | 16.2 |
| 9.5 | 4.03 | 3.95 | 4.20 | -0.23 | 2.68 | 2.51 | 2.66 | -0.07 | 2.108 | 0.621 | 59.75 | 16.1 |
| 9.6 | 3.87 | 3.97 | 3.97 | -0.10 | 3.20 | 2.63 | 3.18 | -0.16 | 2.108 | 0.712 | 69.30 | 17.1 |
| 9.7 | 3.54 | 3.99 | 3.68 | -0.03 | 3.33 | 2.87 | 3.37 | -0.15 | 2.080 | 0.767 | 75.43 | 17.5 |
| 9.8 | 3.13 | 3.99 | 3.38 | 0.12 | 3.11 | 2.97 | 3.28 | -0.12 | 2.024 | 0.771 | 76.56 | 16.9 |
| 9.9 | 3.22 | 3.49 | 3.15 | 0.03 | 3.19 | 3.37 | 3.41 | 0.13 | 1.996 | 0.833 | 83.56 | 17.4 |
| 10.0 | 3.02 | 3.33 | 3.11 | -0.10 | 3.03 | 3.34 | 3.44 | 0.04 | 1.961 | 0.833 | 84.47 | 17.1 |
| 10.1 | 2.83 | 3.36 | 2.84 | -0.10 | 2.91 | 3.54 | 3.34 | -0.19 | 1.930 | 0.846 | 86.59 | 17.0 |
| 10.2 | 2.83 | 2.72 | 2.59 | 0.02 | 3.26 | 3.49 | 3.41 | -0.01 | 1.878 | 0.902 | 93.23 | 17.4 |
| 10.3 | 2.71 | 2.61 | 2.59 | -0.01 | 3.28 | 3.32 | 3.45 | -0.23 | 1.857 | 0.901 | 94.10 | 17.2 |
| 10.4 | 2.38 | 2.41 | 2.36 | 0.01 | 2.98 | 3.03 | 3.25 | 0.06 | 1.772 | 0.871 | 91.80 | 16.0 |
| 10.5 | 2.50 | 2.72 | 2.35 | -0.11 | 2.89 | 2.90 | 3.29 | 0.08 | 1.798 | 0.842 | 89.59 | 15.8 |
| 10.6 | 2.72 | 2.62 | 2.45 | 0.03 | 2.73 | 3.15 | 3.03 | -0.01 | 1.809 | 0.822 | 88.27 | 15.5 |
| 10.7 | 2.48 | 2.36 | 1.59 | 0.18 | 3.05 | 2.91 | 3.08 | 0.00 | 1.709 | 0.881 | 95.58 | 16.0 |
| 10.8 | 2.44 | 2.51 | 2.02 | -0.06 | 2.83 | 2.95 | 2.89 | 0.03 | 1.736 | 0.832 | 91.02 | 15.1 |
| 10.9 | 2.55 | 2.44 | 2.04 | -0.02 | 2.82 | 3.04 | 2.95 | -0.08 | 1.746 | 0.841 | 92.87 | 15.4 |
| 11.0 | 2.49 | 2.37 | 1.96 | -0.11 | 3.09 | 2.91 | 2.74 | 0.02 | 1.728 | 0.843 | 94.04 | 15.3 |
| 11.1 | 2.33 | 2.49 | 2.09 | -0.18 | 3.14 | 2.85 | 2.81 | -0.08 | 1.737 | 0.844 | 94.94 | 15.3 |
| 11.2 | 2.36 | 2.47 | 1.88 | 0.11 | 3.00 | 2.97 | 2.75 | -0.23 | 1.717 | 0.845 | 95.95 | 15.2 |
| 11.3 | 2.30 | 2.24 | 1.90 | 0.19 | 2.86 | 2.95 | 2.60 | -0.06 | 1.685 | 0.833 | 95.35 | 14.7 |
| 11.4 | 2.11 | 2.27 | 1.77 | 0.08 | 2.80 | 3.24 | 2.54 | 0.03 | 1.668 | 0.857 | 98.99 | 15.0 |
| 11.5 | 2.19 | 2.10 | 2.03 | -0.01 | 3.12 | 3.00 | 2.40 | -0.01 | 1.680 | 0.846 | 98.59 | 14.9 |
| 11.6 | 1.96 | 2.15 | 1.98 | 0.06 | 2.90 | 2.95 | 2.55 | -0.06 | 1.657 | 0.846 | 99.43 | 14.7 |
| 11.7 | 2.18 | 1.97 | 1.96 | 0.08 | 2.92 | 3.00 | 2.64 | 0.03 | 1.665 | 0.857 | 101.58 | 15.0 |
| 11.8 | 2.04 | 2.12 | 1.99 | 0.01 | 3.21 | 3.08 | 2.43 | -0.06 | 1.674 | 0.868 | 103.81 | 15.2 |
| 11.9 | 1.66 | 1.88 | 2.06 | 0.04 | 3.01 | 3.17 | 2.48 | 0.09 | 1.628 | 0.886 | 106.89 | 15.4 |
| 12.0 | 1.82 | 1.78 | 2.08 | 0.03 | 3.01 | 3.13 | 2.71 | 0.09 | 1.643 | 0.898 | 109.26 | 15.7 |
| 12.1 | 1.65 | 1.71 | 1.97 | -0.13 | 2.97 | 2.92 | 2.69 | -0.02 | 1.603 | 0.891 | 109.32 | 15.3 |
| 12.2 | 1.51 | 1.76 | 1.80 | -0.05 | 2.84 | 2.91 | 2.72 | -0.10 | 1.577 | 0.895 | 110.65 | 15.2 |
| 12.3 | 1.73 | 1.74 | 1.84 | -0.01 | 2.45 | 2.99 | 2.36 | -0.14 | 1.568 | 0.829 | 103.37 | 13.8 |
| 12.4 | 1.93 | 1.51 | 1.98 | 0.10 | 2.72 | 2.95 | 2.47 | -0.16 | 1.592 | 0.852 | 107.04 | 14.6 |
| 12.5 | 1.73 | 1.75 | 1.87 | 0.09 | 2.73 | 2.76 | 2.42 | -0.05 | 1.576 | 0.837 | 106.06 | 14.1 |
| 12.6 | 1.57 | 1.55 | 2.09 | -0.05 | 2.62 | 2.90 | 2.44 | -0.06 | 1.566 | 0.847 | 108.17 | 14.3 |
| 12.7 | 1.85 | 1.54 | 2.14 | 0.09 | 2.50 | 2.71 | 2.68 | -0.08 | 1.589 | 0.828 | 106.55 | 14.1 |
| 12.8 | 2.05 | 1.56 | 2.00 | 0.04 | 2.73 | 2.99 | 2.74 | -0.02 | 1.621 | 0.870 | 112.91 | 15.1 |
| 12.9 | 1.74 | 1.36 | 2.06 | 0.10 | 2.91 | 2.71 | 2.55 | -0.21 | 1.571 | 0.866 | 113.24 | 14.8 |
| 13.0 | 1.81 | 1.51 | 2.02 | 0.22 | 2.75 | 2.62 | 2.71 | 0.04 | 1.583 | 0.851 | 112.07 | 14.5 |
| 13.1 | 1.68 | 1.62 | 1.98 | -0.06 | 2.92 | 2.44 | 2.69 | 0.12 | 1.576 | 0.850 | 112.90 | 14.4 |
| 13.2 | 1.91 | 1.72 | 2.04 | 0.02 | 2.89 | 2.69 | 2.66 | -0.05 | 1.616 | 0.850 | 113.71 | 14.6 |
| 13.3 | 1.50 | 1.36 | 2.22 | 0.22 | 3.01 | 2.87 | 2.80 | -0.04 | 1.589 | 0.912 | 122.90 | 15.9 |
| 13.5 | 1.42 | 1.67 | 2.01 | 0.25 | 2.85 | 2.77 | 3.07 | 0.01 | 1.590 | 0.910 | 124.50 | 15.7 |
| 14.0 | 1.36 | 1.52 | 1.38 | -0.17 | 2.99 | 2.75 | 3.13 | 0.14 | 1.533 | 0.964 | 136.75 | 16.5 |
| 14.5 | 1.00 | 1.60 | 1.31 | -0.03 | 3.57 | 2.75 | 3.51 | 0.02 | 1.554 | 1.055 | 155.07 | 18.6 |
| 15.0 | 1.07 | 1.34 | 1.02 | 0.22 | 3.16 | 3.39 | 3.40 | 0.04 | 1.524 | 1.088 | 165.37 | 19.4 |
| 15.5 | 0.81 | 1.04 | 0.16 | 0.03 | 3.38 | 3.39 | 3.40 | 0.21 | 1.436 | 1.180 | 185.37 | 21.8 |
| 16.0 | 0.07 | 0.45 | -0.18 | -0.18 | 3.00 | 3.36 | 3.24 | 0.12 | 1.288 | 1.244 | 201.68 | 24.2 |
| 16.5 | -0.43 | -0.30 | -0.45 | -0.11 | 2.89 | 3.13 | 2.90 | -0.07 | 1.142 | 1.303 | 217.89 | 27.4 |
| 17.0 | -0.50 | -0.97 | -0.78 | -0.10 | 2.90 | 2.96 | 2.32 | 0.00 | 1.019 | 1.338 | 230.48 | 30.6 |
| 17.5 | -0.99 | -1.12 | -0.80 | 0.10 | 2.14 | 2.35 | 2.03 | -0.02 | 0.839 | 1.295 | 229.71 | 33.6 |
| 18.0 | -0.80 | -0.92 | -0.73 | 0.11 | 1.73 | 1.41 | 1.57 | 0.04 | 0.691 | 1.137 | 207.47 | 33.6 |
| 18.5 | -0.67 | -0.62 | -0.68 | 0.06 | 1.41 | 1.26 | 1.36 | 0.01 | 0.649 | 1.037 | 194.40 | 31.6 |
| 19.0 | -0.44 | -0.44 | -0.37 | 0.02 | 1.15 | 1.11 | 1.14 | 0.05 | 0.629 | 0.900 | 173.36 | 27.4 |
| 19.5 | -0.39 | -0.39 | -0.46 | 0.03 | 1.05 | 0.94 | 0.97 | 0.04 | 0.573 | 0.860 | 170.07 | 28.8 |
| 20.0 | -0.31 | -0.23 | -0.31 | -0.06 | 0.97 | 0.87 | 0.99 | 0.10 | 0.593 | 0.796 | 161.30 | 25.2 |
| 20.5 | -0.30 | -0.31 | -0.33 | -0.04 | 0.82 | 0.84 | 0.84 | 0.03 | 0.538 | 0.776 | 161.30 | 27.5 |
| 21.0 | -0.18 | -0.11 | -0.23 | 0.00 | 0.75 | 0.76 | 0.68 | -0.01 | 0.538 | 0.679 | 144.54 | 24.0 |
| 21.5 | -0.13 | -0.07 | -0.11 | 0.00 | 0.66 | 0.63 | 0.61 | 0.00 | 0.519 | 0.610 | 133.03 | 22.5 |
| 22.0 | -0.02 | -0.02 | 0.00 | -0.02 | 0.59 | 0.56 | 0.63 | -0.02 | 0.539 | 0.549 | 122.39 | 19.3 |
| 22.5 | 0.14 | 0.13 | 0.14 | 0.02 | 0.54 | 0.56 | 0.54 | -0.04 | 0.593 | 0.461 | 105.03 | 13.7 |
| 23.0 | 0.20 | 0.24 | 0.17 | 0.03 | 0.57 | 0.67 | 0.50 | 0.01 | 0.640 | 0.453 | 105.63 | 11.7 |
| 23.5 | 0.24 | 0.09 | 0.32 | -0.03 | 0.58 | 0.83 | 0.56 | 0.03 | 0.674 | 0.487 | 116.10 | 11.3 |
| 24.0 | 0.32 | 0.21 | 0.39 | -0.15 | 0.70 | 0.68 | 0.79 | -0.07 | 0.741 | 0.489 | 119.01 | 9.9 |
| 24.5 | 0.06 | 0.13 | 0.04 | 0.11 | 0.69 | 0.74 | 0.75 | -0.07 | 0.634 | 0.573 | 142.33 | 15.4 |

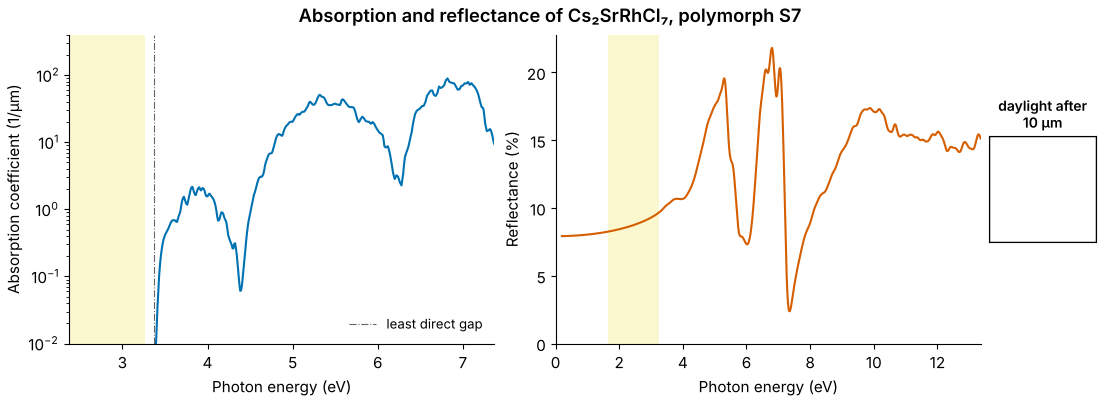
The absorption coefficient of the mean permittivity (left), and the reflectance face on as a mean over polarisations, smoothed by 0.05 eV (middle), moved up by 1.36 eV to HSE06's gap. Yellow marks the visible range. The square is the colour of daylight after 10 µm of the crystal, with no loss to reflection.

Daylight that has passed 10 µm of the crystal has the CIELAB coordinates L* 100, a* 0, b* 0, which is colourless. With no shift it has L* 50, a* 82, b* 55, which is red. Daylight and the eye are the CIE's standards, D65 and the observer of 1931. Excitons, which are left out, absorb below the gap, and so could colour it.

These are the most prominent peaks of the mean ε₂ between bands below 13 eV, after smoothing by 0.1 eV. The shares are those of the transitions within 0.25 eV of each, by the shells on which they start and end.

| Energy (eV) | ε₂ | Largest shares |
| --- | --- | --- |
| 3.88 | 0.17 | Rh d → Rh d 56%, Rh d → Cl p 20% and Cl p → Rh d 15% |
| 5.28 | 3.11 | Cl p → Rh d 66% and Cl p → Cl p 23% |
| 6.78 | 3.92 | Cl p → Rh d 58% and Cl p → Cl p 21% |
| 10.16 | 3.31 | Cl p → Sr d 35% and Cl p → Cs d 27% |

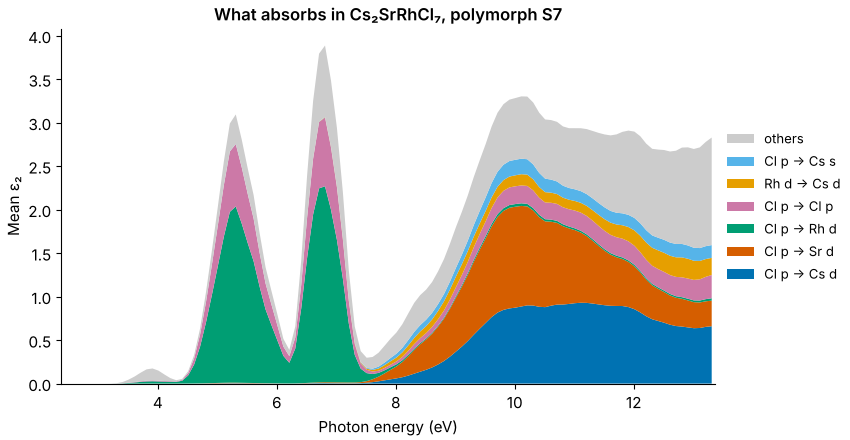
The mean ε₂, moved up by 1.36 eV to HSE06's gap, smoothed by 0.1 eV and split by the shells on which its transitions start and end. The shares are those at the coarser mesh's points, by the states' weights in the atoms' spheres.

#### Energy loss and films

A fast electron loses energy in proportion to −Im(1/ε), which peaks at a plasmon, where ε₁ passes through zero. A peak at which ε₁ stays far from zero comes from transitions between bands, and the main plasmon can lie above the range shown. Local fields, which are left out, move such peaks, and transitions above 30 eV count here only by their static part.

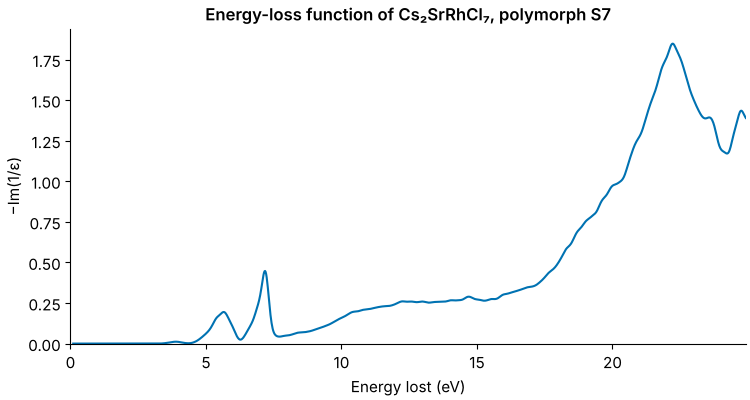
The loss function of the mean permittivity, as fast electrons would see it at small angles, moved up by 1.36 eV to HSE06's gap, smoothed by 0.1 eV.

| Peak (eV) | −Im(1/ε) | ε₁ there | ε₂ there |
| --- | --- | --- | --- |
| 7.18 | 0.45 | 0.39 | 1.35 |
| 22.22 | 1.85 | 0.05 | 0.51 |

A free-standing film of thickness d passes the share |(1 − r²) e^(iδ) / (1 − r² e^(2iδ))|² of the light, with r = (√ε − 1)/(√ε + 1) and δ = 2π √ε d/λ. The table gives it in %, for the mean permittivity.

| Wavelength (nm) | 50 nm | 200 nm | 1000 nm |
| --- | --- | --- | --- |
| 193 | 22.6 | 0.9 | 0.0 |
| 248 | 29.5 | 1.3 | 0.0 |
| 355 | 65.8 | 79.6 | 62.3 |
| 405 | 68.9 | 92.3 | 77.3 |
| 486 | 73.2 | 70.3 | 72.0 |
| 589 | 78.3 | 84.2 | 88.7 |
| 656 | 81.1 | 95.9 | 71.7 |
| 1064 | 91.1 | 78.2 | 75.5 |
| 1550 | 95.5 | 72.9 | 79.6 |
| 2500 | 98.2 | 81.3 | 73.7 |

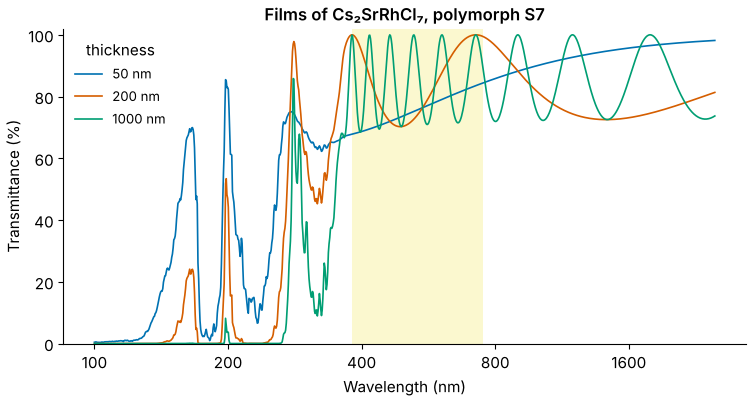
The transmittance of free-standing films of fine grains, with their interference fringes, moved up by 1.36 eV to HSE06's gap. Yellow marks the visible range.

#### Refractive index

Under the gap the principal indices are the roots of the tensor's eigenvalues, and the birefringence is the greatest less the least. The lattice's part, which lowers the index in the infrared, is left out.

| Wavelength (nm) | Least | Middle | Greatest | Mean | Birefringence |
| --- | --- | --- | --- | --- | --- |
| 405 | 1.862 | 1.886 | 1.899 | 1.882 | 0.037 |
| 486 | 1.827 | 1.849 | 1.859 | 1.845 | 0.032 |
| 589 | 1.807 | 1.826 | 1.836 | 1.823 | 0.029 |
| 656 | 1.799 | 1.817 | 1.827 | 1.814 | 0.028 |
| 1064 | 1.780 | 1.797 | 1.806 | 1.794 | 0.026 |
| 1550 | 1.775 | 1.791 | 1.800 | 1.788 | 0.025 |
| 2500 | 1.772 | 1.788 | 1.796 | 1.785 | 0.025 |
| 5000 | 1.770 | 1.786 | 1.795 | 1.784 | 0.024 |

The Abbe number is (n₅₈₉ − 1)/(n₄₈₆ − n₆₅₆) = 0.8228/0.03067 = 27. Infrared phonons and excitons, which are missing, would both lower it.

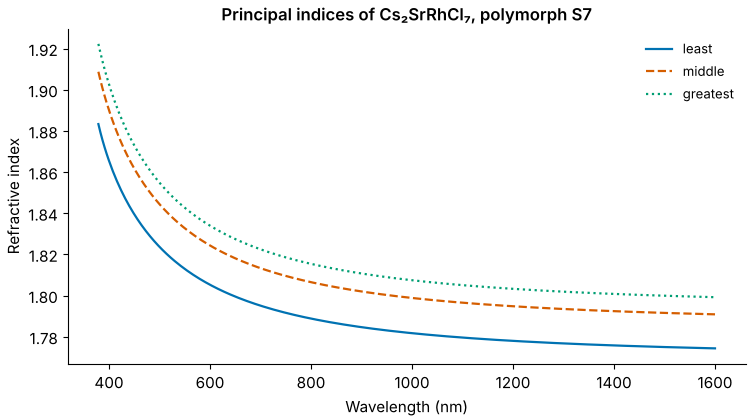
The three principal refractive indices where the crystal doesn't absorb by direct transitions, moved up by 1.36 eV to HSE06's gap. The lattice's part is left out.

Up to 2.53 eV the mean permittivity fits Sellmeier's form n² = 2.1476 + 1.0326 λ²/(λ² − 0.04207), with λ in µm, and misses by 7.6e-05 as a root mean square. From it come the group index, n − λ dn/dλ, and the dispersion of the group velocity, λ³/(2πc²) d²n/dλ². The lattice's part, which turns the dispersion negative in the infrared, is left out.

| Wavelength (nm) | Index | Group index | Dispersion (fs²/mm) |
| --- | --- | --- | --- |
| 589 | 1.823 | 1.912 | 325 |
| 656 | 1.814 | 1.883 | 270 |
| 1064 | 1.794 | 1.818 | 137 |
| 1550 | 1.788 | 1.799 | 88 |
| 2500 | 1.785 | 1.789 | 53 |

#### Excitons

The gap is indirect, so this is the exciton between the two band edges, and not the one that light makes directly. The band structure's run gave the edges' curvatures along x, y and z, as inverse masses in units of the free electron's: 0.031, 0.304, 0.042 for holes and 0.210, 1.029, 0.714 for electrons. Their means are 0.126 and 0.651, so the reduced mass is μ = 1/(0.126 + 0.651) = 1.288. With the electronic permittivity ε = 3.18, the hydrogen model binds an exciton by 13.606 eV × μ/ε² = 1732 meV, at a radius of 0.529 Å × ε/μ = 1.3 Å. That radius is under 8 Å, the least at which the model is trusted here, so the number only says that the exciton is tightly bound.

#### As a solar absorber

A film of thickness d with a mirror behind it absorbs the share 1 − exp(−2αd) of each energy in the standard spectrum AM1.5G (ASTM G173, 1000 W/m²), which gives its short-circuit current J. Its dark current is taken as the emission of a perfect absorber with its gap of 3.3299 eV, without spin–orbit coupling, at 300 K: J₀ = 2πq (kT)³ (x² + 2x + 2) exp(−x)/(h³c²) = 5.29e-50 mA/cm², with q the electron's charge and x the gap over kT. So a weak edge lowers the current, and isn't allowed to raise the open-circuit voltage, V = kT ln(J/J₀ + 1)/q. The efficiency is the greatest power on the diode's curve, J × V × the fill factor, over the sunlight's. All the sunlight above the gap would give 0.8 mA/cm² and 2.1%, which is Shockley and Queisser's limit. Defects, reflection and transport are left out.

| Thickness (nm) | J (mA/cm²) | Share of the light above the gap (%) | V (V) | Fill factor | Efficiency (%) |
| --- | --- | --- | --- | --- | --- |
| 50 | 0.05 | 6 | 2.854 | 0.949 | 0.1 |
| 100 | 0.09 | 12 | 2.870 | 0.949 | 0.2 |
| 200 | 0.16 | 21 | 2.885 | 0.949 | 0.4 |
| 500 | 0.29 | 39 | 2.902 | 0.949 | 0.8 |
| 1000 | 0.41 | 53 | 2.910 | 0.950 | 1.1 |
| 2000 | 0.49 | 65 | 2.915 | 0.950 | 1.4 |
| 5000 | 0.56 | 73 | 2.918 | 0.950 | 1.5 |

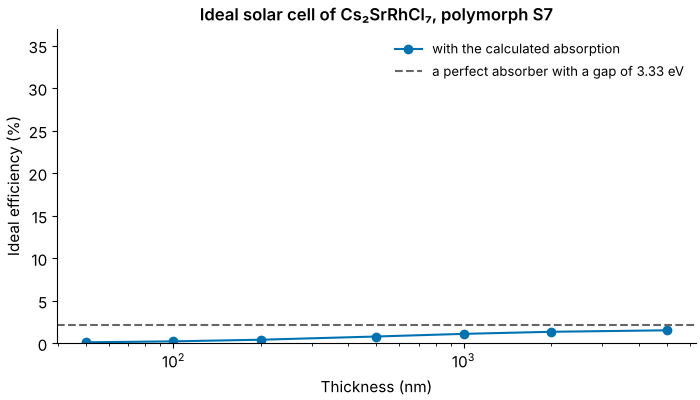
An ideal solar cell's efficiency against the film's thickness, with two passes of the light and a perfect absorber's dark current.

#### Error bars

Each value was found again from the coarser mesh's spectrum, and with the gap raised by its own error bar. Its error bar is the root of the sum of the two changes' squares. That covers the sampling of the Brillouin zone alone, and not along a₂ and a₃, where both meshes have the same count. The last column has each value with r²SCAN+rVV10's own gap, and so shows how much it hangs on the functional. Neither covers excitons, local fields or the lattice's motion.

|  | Finer mesh | Coarser mesh | Gap raised by its error bar | ± | With no shift |
| --- | --- | --- | --- | --- | --- |
| Mean electronic permittivity after the shift | 3.180 | 3.185 | 3.180 | 0.005 | 3.554 |
| Least principal permittivity | 3.132 | 3.146 | 3.132 | 0.014 | 3.488 |
| Greatest principal permittivity | 3.219 | 3.220 | 3.218 | 0.001 | 3.607 |
| Mean index at 589 nm | 1.8228 | 1.8243 | 1.8226 | 0.0015 | – |
| Birefringence at 589 nm without local fields | 0.0289 | 0.0251 | 0.0289 | 0.0038 | – |
| Abbe number | 26.8 | 26.8 | 26.9 | 0.0 | – |
| Energy at which absorption first reaches 1 per µm (eV) | 3.685 | 3.675 | 3.686 | 0.010 | 2.424 |
| Absorption 0.5 eV above the least direct gap (1/µm) | 1.78 | 1.67 | 1.80 | 0.11 | 1.12 |
| Absorption 1 eV above the least direct gap (1/µm) | 0.08 | 0.08 | 0.09 | 0.00 | 0.06 |
| Ideal solar efficiency of a 500 nm film (%) | 0.81 | 0.84 | 0.80 | 0.03 | 9.31 |
| Ideal solar efficiency of a 2 µm film (%) | 1.36 | 1.41 | 1.36 | 0.04 | 16.40 |
| Solar limit of a perfect absorber with the same gap (%) | 2.11 | 2.11 | 2.10 | 0.01 | 23.50 |
| Reflectance at 589 nm (%) | 8.50 | 8.52 | 8.49 | 0.02 | 10.94 |

The error bar of HSE06's gaps is the 0.0022 eV between its two meshes, and covers the mesh alone.

#### Limits

The shift rests on HSE06. Another hybrid can give another gap, which the error bars don't cover.

The exciton's radius is too small for the hydrogen model, so its binding is only a rough size.

Local fields differ between the axes, so they can change the birefringence by far more than its error bar here. A self-consistent response to a field includes them, and this spectrum doesn't.



Further known sources of error: the limited number of empty bands.

## Carrier masses of Cs2SrRhCl7 (S7)

The bands are VASP's, in r²SCAN, with a Hubbard U where the polymorph has one.

The values are those of state S7, which stands for the polymorph.

### The bands

The cell, in Å, is the one relaxed in r²SCAN+rVV10, with 44 atoms. Tensors below are in its Cartesian frame, directions in square brackets are the nearest short multiples of its vectors, within 8°, and k-points are fractions of its reciprocal vectors.

```
    0.0000     7.2766     0.0000
   -3.3529     0.0000    13.0377
   13.6479    -3.6383    -0.0213
```

The density was found in r²SCAN without spin–orbit coupling, in VASP, with plane waves to 500 eV on a 4×2×4 mesh. rVV10, which serves the forces, is left out.

VASP printed these iterations, with the energy, its change and the residuals:

```
       N       E                     dE             d eps       ncg     rms          rms(c)
DAV:   1    -0.641253635788E+03   -0.64125E+03   -0.96435E+00  7030   0.892E+00    0.160E+01
DAV:   2    -0.641261459227E+03   -0.78234E-02   -0.48661E-01  9560   0.283E+00    0.913E+00
DAV:   3    -0.641261551216E+03   -0.91989E-04   -0.17097E-01  9100   0.177E+00    0.110E+00
DAV:   4    -0.641257371766E+03    0.41795E-02   -0.50633E-02  9260   0.120E+00    0.771E-01
DAV:   5    -0.641256775336E+03    0.59643E-03   -0.65815E-03  9620   0.354E-01    0.511E-01
DAV:   6    -0.641256819132E+03   -0.43796E-04   -0.16853E-03  8980   0.117E-01    0.164E-01
DAV:   7    -0.641256792456E+03    0.26676E-04   -0.19151E-04  5400   0.851E-02    0.784E-02
DAV:   8    -0.641256821535E+03   -0.29080E-04   -0.15112E-04  5110   0.534E-02    0.221E-02
DAV:   9    -0.641256825524E+03   -0.39883E-05   -0.77561E-05  4440   0.568E-02
   1 F= -.64125683E+03 E0= -.64125683E+03  d E =-.105843E-55
```

Transport needs the bands' slopes within a few kT of each edge, which a uniform mesh smooths over where a valley is narrow. So the levels were found on a 6×4×6 mesh. No band bends sharply enough near an edge to need a finer spacing there. The mesh has 47 distinct k-points. 20 valence and 8 conduction bands come within 1.2 eV of the edges, and BoltzTraP2 fitted each by a Fourier series that reaches 146 Å in real space. The density, the levels and the fit took 2739 s on 60 CPUs (Intel Xeon).

These are the levels in eV that VASP returned at those k-points, beginning with the nearest to either edge. V1 is the highest valence level and C1 the lowest conduction level.

| k | V3 | V2 | V1 | C1 | C2 | C3 |
| --- | --- | --- | --- | --- | --- | --- |
| (0.5, 0, 0) | 1.3654 | 1.3688 | 1.3994 | 3.4270 | 3.4453 | 3.7718 |
| (0, 0, 0.5) | 1.3660 | 1.3770 | 1.4415 | 3.6030 | 3.7242 | 3.7579 |
| (0, 0, 0.333) | 1.3755 | 1.3828 | 1.4404 | 3.6103 | 3.7240 | 3.7579 |
| (0, 0.25, 0.333) | 1.3648 | 1.3787 | 1.4401 | 3.6271 | 3.7233 | 3.7795 |
| (0, 0.25, 0.167) | 1.3717 | 1.3765 | 1.4394 | 3.6423 | 3.7211 | 3.7800 |
| (0, 0.25, 0.5) | 1.3791 | 1.3837 | 1.4393 | 3.6209 | 3.7260 | 3.7792 |
| (0, 0.5, 0) | 1.3608 | 1.3705 | 1.4386 | 3.6768 | 3.7133 | 3.8099 |
| (0, 0.5, 0.167) | 1.3715 | 1.3770 | 1.4383 | 3.6678 | 3.7163 | 3.8096 |
| (0, 0, 0.167) | 1.3734 | 1.3931 | 1.4381 | 3.6251 | 3.7233 | 3.7579 |
| (0, 0.25, 0) | 1.3718 | 1.3866 | 1.4377 | 3.6515 | 3.7209 | 3.7801 |
| (0, 0.25, −0.333) | 1.3835 | 1.3882 | 1.4377 | 3.6296 | 3.7263 | 3.7792 |
| (0.5, 0, 0.167) | 1.3608 | 1.3747 | 1.3991 | 3.4310 | 3.4411 | 3.7726 |
| (0, 0.5, 0.333) | 1.3796 | 1.3863 | 1.4373 | 3.6509 | 3.7224 | 3.8090 |
| (0, 0, 0) | 1.3731 | 1.3966 | 1.4368 | 3.6327 | 3.7227 | 3.7579 |
| (0, 0.25, −0.167) | 1.3786 | 1.3907 | 1.4368 | 3.6450 | 3.7233 | 3.7797 |
| (0, 0.5, 0.5) | 1.3824 | 1.3901 | 1.4368 | 3.6429 | 3.7255 | 3.8087 |
| (0.167, 0, 0.333) | 1.3690 | 1.3832 | 1.4212 | 3.6255 | 3.6680 | 3.6941 |
| (0.167, 0.25, 0.167) | 1.3602 | 1.3805 | 1.4210 | 3.6533 | 3.6927 | 3.7155 |
| (0.167, 0.5, 0) | 1.3563 | 1.3778 | 1.4209 | 3.6925 | 3.7130 | 3.7424 |
| (0.167, 0.25, 0) | 1.3651 | 1.3829 | 1.4204 | 3.6685 | 3.6910 | 3.7116 |
| (0.167, 0.25, 0.333) | 1.3664 | 1.3855 | 1.4198 | 3.6414 | 3.6919 | 3.7169 |
| (0.167, 0, 0.167) | 1.3716 | 1.3896 | 1.4193 | 3.6379 | 3.6684 | 3.6911 |
| (0.167, 0.5, 0.167) | 1.3679 | 1.3853 | 1.4186 | 3.6760 | 3.7169 | 3.7389 |
| (0.167, 0.25, −0.167) | 1.3716 | 1.3893 | 1.4183 | 3.6716 | 3.6886 | 3.7092 |
| (0.167, 0.25, 0.5) | 1.3771 | 1.3893 | 1.4178 | 3.6432 | 3.6908 | 3.7140 |
| (0.167, 0, 0) | 1.3708 | 1.3962 | 1.4171 | 3.6513 | 3.6674 | 3.6890 |
| (0.167, 0.25, −0.333) | 1.3780 | 1.3914 | 1.4169 | 3.6575 | 3.6900 | 3.7101 |
| (0.167, 0.5, 0.333) | 1.3751 | 1.3913 | 1.4162 | 3.6625 | 3.7186 | 3.7370 |
| (0.5, 0.25, 0.333) | 1.3644 | 1.3679 | 1.3979 | 3.4611 | 3.4788 | 3.7427 |
| (0.5, 0.25, 0) | 1.3624 | 1.3738 | 1.3958 | 3.4622 | 3.4777 | 3.7437 |
| (0.333, 0.5, −0.167) | 1.3476 | 1.3724 | 1.4035 | 3.5766 | 3.5865 | 3.7353 |
| (0.333, 0.25, 0) | 1.3548 | 1.3734 | 1.4026 | 3.5332 | 3.5456 | 3.7532 |
| (0.333, 0.25, −0.167) | 1.3660 | 1.3725 | 1.4021 | 3.5365 | 3.5428 | 3.7554 |
| (0.5, 0.25, 0.167) | 1.3601 | 1.3737 | 1.3968 | 3.4673 | 3.4724 | 3.7431 |
| (0.333, 0, 0.333) | 1.3574 | 1.3793 | 1.4010 | 3.5066 | 3.5078 | 3.7430 |
| (0.333, 0, 0.167) | 1.3644 | 1.3775 | 1.4004 | 3.5007 | 3.5148 | 3.7453 |
| (0.333, 0.5, 0) | 1.3522 | 1.3775 | 1.4000 | 3.5803 | 3.5808 | 3.7373 |
| (0.333, 0.25, 0.167) | 1.3532 | 1.3793 | 1.3991 | 3.5367 | 3.5395 | 3.7494 |
| (0.333, 0, 0) | 1.3706 | 1.3799 | 1.3985 | 3.5015 | 3.5159 | 3.7506 |
| (0.333, 0, −0.167) | 1.3693 | 1.3859 | 1.3965 | 3.5066 | 3.5115 | 3.7534 |
| (0.5, 0.5, 0.167) | 1.3569 | 1.3710 | 1.3962 | 3.5072 | 3.5260 | 3.6950 |
| (0.333, 0.25, −0.333) | 1.3757 | 1.3785 | 1.3956 | 3.5328 | 3.5450 | 3.7534 |
| (0.333, 0.25, 0.333) | 1.3661 | 1.3820 | 1.3948 | 3.5299 | 3.5448 | 3.7474 |
| (0.5, 0.5, 0) | 1.3512 | 1.3793 | 1.3926 | 3.5146 | 3.5183 | 3.6951 |
| (0.333, 0.5, 0.167) | 1.3636 | 1.3855 | 1.3911 | 3.5693 | 3.5886 | 3.7421 |
| (0.333, 0.5, 0.333) | 1.3748 | 1.3794 | 1.3903 | 3.5638 | 3.5929 | 3.7456 |
| (0.333, 0.25, 0.5) | 1.3781 | 1.3837 | 1.3889 | 3.5270 | 3.5489 | 3.7492 |

BoltzTraP2 returned 1.4415 eV for the valence band's top and 3.4271 eV for the conduction band's bottom. Their difference is a gap of 1.986 eV, against 1.969 eV in the run that relaxed the cell, which had rVV10 and other settings. A semilocal gap is too narrow, and a hybrid functional widens it by mixing in exact exchange. In separate runs in our DFT code, the dielectric-dependent hybrid of r²SCAN made this state's gap 3.150 eV wider than r²SCAN did, so for transport the two sides were moved that much further apart. That matters only for carriers that heat excites across it, and leaves the masses as they are.

A series can swing between its points, so 40 further k-points beside the edges were calculated and kept out of the fit:

| k | V1 calculated | V1 fitted | C1 calculated | C1 fitted |
| --- | --- | --- | --- | --- |
| (0.005, −0.018, 0.321) | 1.4402 | 1.4401 | 3.6113 | 3.6114 |
| (−0.026, −0.013, 0.378) | 1.4401 | 1.4400 | 3.6090 | 3.6100 |
| (−0.016, 0.048, 0.302) | 1.4400 | 1.4400 | 3.6144 | 3.6147 |
| (−0.068, 0.088, 0.439) | 1.4373 | 1.4370 | 3.6137 | 3.6181 |
| (0.005, −0.018, 0.488) | 1.4414 | 1.4414 | 3.6032 | 3.6032 |
| (−0.026, −0.013, −0.455) | 1.4408 | 1.4408 | 3.6042 | 3.6052 |
| (−0.016, 0.048, 0.469) | 1.4412 | 1.4412 | 3.6044 | 3.6048 |
| (−0.068, 0.088, −0.394) | 1.4368 | 1.4365 | 3.6133 | 3.6180 |
| (0.005, 0.232, 0.155) | 1.4393 | 1.4393 | 3.6410 | 3.6409 |
| (−0.026, 0.237, 0.212) | 1.4391 | 1.4390 | 3.6387 | 3.6395 |
| (−0.016, 0.298, 0.136) | 1.4389 | 1.4389 | 3.6521 | 3.6530 |
| (−0.068, 0.338, 0.273) | 1.4357 | 1.4354 | 3.6521 | 3.6569 |
| (0.005, 0.232, 0.321) | 1.4403 | 1.4402 | 3.6257 | 3.6257 |
| (−0.026, 0.237, 0.378) | 1.4397 | 1.4396 | 3.6241 | 3.6250 |
| (−0.016, 0.298, 0.302) | 1.4395 | 1.4394 | 3.6367 | 3.6373 |
| (−0.068, 0.338, 0.439) | 1.4349 | 1.4347 | 3.6388 | 3.6431 |
| (0.005, 0.232, 0.488) | 1.4396 | 1.4396 | 3.6187 | 3.6188 |
| (−0.026, 0.237, −0.455) | 1.4386 | 1.4386 | 3.6207 | 3.6216 |
| (−0.016, 0.298, 0.469) | 1.4387 | 1.4387 | 3.6272 | 3.6277 |
| (−0.068, 0.338, −0.394) | 1.4336 | 1.4335 | 3.6392 | 3.6434 |
| (−0.495, −0.018, −0.012) | 1.3994 | 1.3994 | 3.4273 | 3.4273 |
| (0.474, −0.013, 0.045) | 1.3994 | 1.3992 | 3.4291 | 3.4288 |
| (0.484, 0.048, −0.031) | 1.3995 | 1.3994 | 3.4292 | 3.4288 |
| (0.432, 0.088, 0.106) | 1.3995 | 1.3994 | 3.4465 | 3.4458 |
| (−0.495, −0.018, 0.155) | 1.3991 | 1.3991 | 3.4306 | 3.4306 |
| (0.474, −0.013, 0.212) | 1.3992 | 1.3992 | 3.4341 | 3.4341 |
| (0.484, 0.048, 0.136) | 1.3990 | 1.3991 | 3.4323 | 3.4326 |
| (0.432, 0.088, 0.273) | 1.3990 | 1.3986 | 3.4507 | 3.4496 |
| (−0.495, 0.232, −0.012) | 1.3961 | 1.3960 | 3.4575 | 3.4571 |
| (0.474, 0.237, 0.045) | 1.3966 | 1.3967 | 3.4623 | 3.4626 |
| (0.484, 0.298, −0.031) | 1.3960 | 1.3960 | 3.4744 | 3.4752 |
| (0.432, 0.338, 0.106) | 1.3946 | 1.3947 | 3.5020 | 3.5010 |
| (−0.495, 0.232, 0.155) | 1.3968 | 1.3969 | 3.4634 | 3.4629 |
| (0.474, 0.237, 0.212) | 1.3970 | 1.3968 | 3.4648 | 3.4655 |
| (0.484, 0.298, 0.136) | 1.3956 | 1.3956 | 3.4802 | 3.4804 |
| (0.432, 0.338, 0.273) | 1.3947 | 1.3933 | 3.4944 | 3.4950 |
| (−0.495, 0.232, 0.321) | 1.3983 | 1.3984 | 3.4575 | 3.4575 |
| (0.474, 0.237, 0.378) | 1.3968 | 1.3962 | 3.4589 | 3.4586 |
| (0.484, 0.298, 0.302) | 1.3971 | 1.3967 | 3.4734 | 3.4743 |
| (0.432, 0.338, 0.439) | 1.3923 | 1.3910 | 3.4927 | 3.4924 |

Over all the bands, weighted by how near each level is to its edge, the root mean square miss is 1.2 meV. The series doesn't overshoot the calculated edges.

### Valleys and band edges

A valley is a minimum of a band's distance from the gap. Minima with a barrier of under 15 meV between them count as one valley, which is placed at a point of symmetry if it holds one, and its depth is that of its lowest point. These lie within 0.3 eV of their edge. Copies are those that symmetry makes, less any that are joined in that way, and more copies or bands hold more carriers at the same energy.

| Carriers | k | Depth (eV) | Copies | Bands |
| --- | --- | --- | --- | --- |
| holes | (0, 0, 0.5) | 0.000 | 1 | 1 |
| holes | (0, 0, 0) | 0.043 | 1 | 1 |
| holes | (0, 0.5, 0.5) | 0.057 | 1 | 1 |
| holes | (0, 0, 0.5) | 0.076 | 1 | 1 |
| holes | (0, 0.5, 0) | 0.103 | 1 | 1 |
| holes | (0.5, 0, 0) | 0.163 | 1 | 1 |
| holes | (0.5, 0, 0.25) | 0.164 | 2 | 1 |
| holes | (0.5, 0.5, 0.5) | 0.197 | 1 | 1 |
| holes | (0.183, 0, −0.1) | 0.236 | 2 | 1 |
| holes | (0.2, 0.194, −0.467) | 0.261 | 2 | 1 |
| electrons | (0.5, 0, 0) | 0.000 | 1 | 2 |
| electrons | (0, 0, 0.5) | 0.176 | 1 | 1 |
| electrons | (0.183, 0, −0.1) | 0.261 | 2 | 1 |
| electrons | (0.5, 0.5, 0) | 0.268 | 1 | 2 |

The highest valence band is 0.05 eV wide among the calculated points, and the lowest conduction band 0.27 eV.

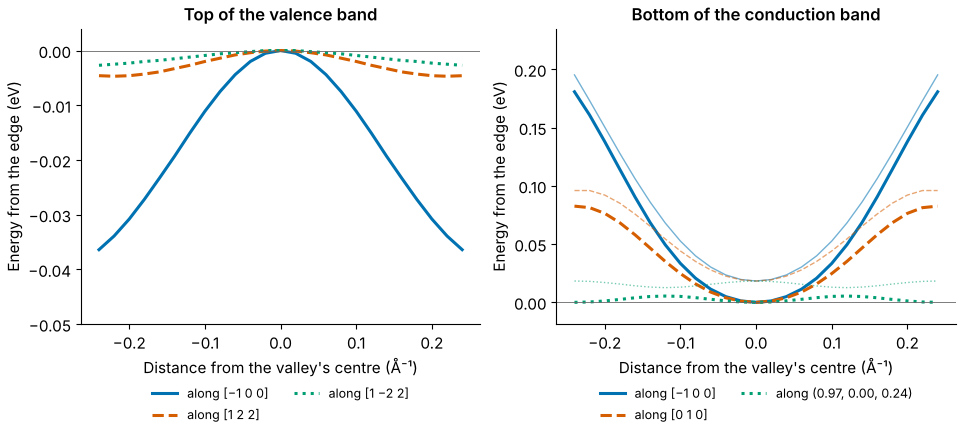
The interpolated bands of Cs2SrRhCl7 (S7) near each edge, in r²SCAN, along the three principal axes of that side's conductivity. Thick lines are the band at the edge, and thin ones any of the next three that come into view. The two panels have their own scales.

The band at the holes' edge, in eV from that edge, through k = (0, 0, 0.5):

| Distance (Å⁻¹) | Along [−1 0 0] | Along [1 2 2] | Along [1 −2 2] |
| --- | --- | --- | --- |
| −0.24 | −0.0364 | −0.0046 | −0.0027 |
| −0.22 | −0.0339 | −0.0047 | −0.0025 |
| −0.20 | −0.0308 | −0.0046 | −0.0023 |
| −0.18 | −0.0272 | −0.0043 | −0.0020 |
| −0.16 | −0.0233 | −0.0039 | −0.0018 |
| −0.14 | −0.0193 | −0.0033 | −0.0015 |
| −0.12 | −0.0151 | −0.0027 | −0.0012 |
| −0.10 | −0.0111 | −0.0020 | −0.0009 |
| −0.08 | −0.0075 | −0.0014 | −0.0006 |
| −0.06 | −0.0044 | −0.0008 | −0.0004 |
| −0.04 | −0.0020 | −0.0004 | −0.0002 |
| −0.02 | −0.0005 | −0.0001 | 0.0000 |
| 0.00 | 0.0000 | 0.0000 | 0.0000 |
| 0.02 | −0.0005 | −0.0001 | 0.0000 |
| 0.04 | −0.0020 | −0.0004 | −0.0002 |
| 0.06 | −0.0044 | −0.0008 | −0.0004 |
| 0.08 | −0.0075 | −0.0014 | −0.0006 |
| 0.10 | −0.0111 | −0.0020 | −0.0009 |
| 0.12 | −0.0151 | −0.0027 | −0.0012 |
| 0.14 | −0.0193 | −0.0033 | −0.0015 |
| 0.16 | −0.0233 | −0.0039 | −0.0018 |
| 0.18 | −0.0272 | −0.0043 | −0.0020 |
| 0.20 | −0.0308 | −0.0046 | −0.0023 |
| 0.22 | −0.0339 | −0.0047 | −0.0025 |
| 0.24 | −0.0364 | −0.0046 | −0.0027 |

Its rise is its mean move away from the gap at ±0.04 Å⁻¹, and a parabola has m/mₑ = 3.81 eV Å² × k² over that rise. These masses are the fitted series' at this one point, and the next section's average over all the warm carriers. A rise that is smaller than the fit's miss of 1.2 meV gives only a rough one.

| Along | Rise (meV) | Mass (mₑ) |
| --- | --- | --- |
| [−1 0 0] | 2.00 | 3.0 |
| [1 2 2] | 0.40 | 15 |
| [1 −2 2] | 0.20 | flat |

The band at the electrons' edge, in eV from that edge, through k = (0.5, 0, 0):

| Distance (Å⁻¹) | Along [−1 0 0] | Along [0 1 0] | Along (0.97, 0.00, 0.24) |
| --- | --- | --- | --- |
| −0.24 | 0.1807 | 0.0825 | −0.0001 |
| −0.22 | 0.1607 | 0.0812 | 0.0002 |
| −0.20 | 0.1379 | 0.0763 | 0.0011 |
| −0.18 | 0.1140 | 0.0682 | 0.0024 |
| −0.16 | 0.0904 | 0.0579 | 0.0038 |
| −0.14 | 0.0684 | 0.0465 | 0.0049 |
| −0.12 | 0.0493 | 0.0350 | 0.0053 |
| −0.10 | 0.0333 | 0.0246 | 0.0050 |
| −0.08 | 0.0206 | 0.0157 | 0.0039 |
| −0.06 | 0.0112 | 0.0087 | 0.0025 |
| −0.04 | 0.0048 | 0.0038 | 0.0012 |
| −0.02 | 0.0011 | 0.0009 | 0.0002 |
| 0.00 | −0.0001 | −0.0001 | −0.0001 |
| 0.02 | 0.0011 | 0.0009 | 0.0002 |
| 0.04 | 0.0048 | 0.0038 | 0.0012 |
| 0.06 | 0.0112 | 0.0087 | 0.0025 |
| 0.08 | 0.0206 | 0.0157 | 0.0039 |
| 0.10 | 0.0333 | 0.0246 | 0.0050 |
| 0.12 | 0.0493 | 0.0350 | 0.0053 |
| 0.14 | 0.0684 | 0.0465 | 0.0049 |
| 0.16 | 0.0904 | 0.0579 | 0.0038 |
| 0.18 | 0.1140 | 0.0682 | 0.0024 |
| 0.20 | 0.1379 | 0.0763 | 0.0011 |
| 0.22 | 0.1607 | 0.0812 | 0.0002 |
| 0.24 | 0.1807 | 0.0825 | −0.0001 |

Its rises and masses are found in the same way.

| Along | Rise (meV) | Mass (mₑ) |
| --- | --- | --- |
| [−1 0 0] | 4.90 | 1.2 |
| [0 1 0] | 3.90 | 1.6 |
| (0.97, 0.00, 0.24) | 1.30 | 4.7 |

### Effective masses

The mass that counts for conduction averages over every valley and band that the carriers occupy. With one time τ between collisions, σ = ne²τ/m, so the calculated σ/τ and n give the tensor 1/m without any knowledge of τ.

For holes at 300 K, BoltzTraP2 returned these densities and conductivities, with σ/τ in 10¹⁶ S/(m s):

| Fermi level into the band (eV) | Holes per cm³ | xx | xy | xz | yy | yz | zz |
| --- | --- | --- | --- | --- | --- | --- | --- |
| −0.290 | 1.15×10¹⁶ | 0.0003 | 0.0000 | 0.0002 | 0.0023 | 0.0000 | 0.0004 |
| −0.270 | 2.50×10¹⁶ | 0.0007 | 0.0000 | 0.0005 | 0.0049 | 0.0000 | 0.0008 |
| −0.250 | 5.43×10¹⁶ | 0.0015 | 0.0000 | 0.0011 | 0.0107 | 0.0000 | 0.0018 |
| −0.230 | 1.18×10¹⁷ | 0.0033 | 0.0000 | 0.0025 | 0.0231 | 0.0000 | 0.0039 |
| −0.210 | 2.55×10¹⁷ | 0.0072 | 0.0000 | 0.0053 | 0.0501 | 0.0000 | 0.0085 |
| −0.190 | 5.53×10¹⁷ | 0.0156 | 0.0000 | 0.0116 | 0.1087 | 0.0000 | 0.0183 |
| −0.170 | 1.20×10¹⁸ | 0.0338 | 0.0000 | 0.0251 | 0.2354 | 0.0000 | 0.0397 |
| −0.150 | 2.59×10¹⁸ | 0.0733 | 0.0000 | 0.0544 | 0.5095 | 0.0000 | 0.0861 |
| −0.130 | 5.62×10¹⁸ | 0.1588 | 0.0000 | 0.1179 | 1.1008 | 0.0000 | 0.1864 |
| −0.110 | 1.21×10¹⁹ | 0.3435 | 0.0000 | 0.2551 | 2.3694 | 0.0000 | 0.4034 |
| −0.090 | 2.61×10¹⁹ | 0.7418 | 0.0000 | 0.5509 | 5.0590 | 0.0000 | 0.8709 |
| −0.070 | 5.59×10¹⁹ | 1.5950 | 0.0000 | 1.1844 | 10.6193 | 0.0000 | 1.8723 |

Between those rows, the 1.0×10¹⁷ holes per cm³ of a net doping of 10¹⁷ have this σ/τ, in the same unit:

```
    0.002824     0.000000     0.002098
    0.000000     0.019668     0.000000
    0.002098     0.000000     0.003316
```

Dividing by ne²/mₑ = 0.2818, also in that unit, gives 1/m in 1/mₑ:

```
    0.01002     0.00000     0.00744
    0.00000     0.06980     0.00000
    0.00744     0.00000     0.01177
```

Its principal masses are 14 along [1 0 0], over 30 along [1 2 2] and over 30 along [1 −2 2]. The conductivity mass of grains side by side is their harmonic mean, 32.8 mₑ, which says only that the band is flat and its carriers are localised. The Fermi level lies 0.234 eV from the edge, inside the gap, where one parabolic band of free electrons would hold 2.92×10¹⁵ per cm³. The density-of-states mass is therefore (1.00×10¹⁷/2.92×10¹⁵)^(2/3) = 10.5 mₑ.

With four different tenths of the k-points left out of the fit, though never the two at the edges, the conductivity mass is 32.97, 33.18, 32.80 and 33.03. Its largest change, 0.43 mₑ, is taken as the error from the sampling.

For electrons at 300 K, BoltzTraP2 returned these densities and conductivities, with σ/τ in 10¹⁶ S/(m s):

| Fermi level into the band (eV) | Electrons per cm³ | xx | xy | xz | yy | yz | zz |
| --- | --- | --- | --- | --- | --- | --- | --- |
| −0.250 | 1.03×10¹⁶ | 0.0013 | 0.0000 | −0.0032 | 0.0257 | 0.0000 | 0.0136 |
| −0.230 | 2.23×10¹⁶ | 0.0029 | 0.0000 | −0.0070 | 0.0558 | 0.0000 | 0.0295 |
| −0.210 | 4.84×10¹⁶ | 0.0063 | 0.0000 | −0.0153 | 0.1209 | 0.0000 | 0.0639 |
| −0.190 | 1.05×10¹⁷ | 0.0137 | 0.0000 | −0.0331 | 0.2621 | 0.0000 | 0.1386 |
| −0.170 | 2.28×10¹⁷ | 0.0297 | 0.0000 | −0.0717 | 0.5680 | 0.0000 | 0.3003 |
| −0.150 | 4.93×10¹⁷ | 0.0644 | 0.0000 | −0.1553 | 1.2304 | 0.0000 | 0.6503 |
| −0.130 | 1.07×10¹⁸ | 0.1394 | 0.0000 | −0.3361 | 2.6635 | 0.0001 | 1.4073 |
| −0.110 | 2.31×10¹⁸ | 0.3008 | 0.0000 | −0.7260 | 5.7568 | 0.0002 | 3.0393 |
| −0.090 | 4.97×10¹⁸ | 0.6462 | 0.0000 | −1.5616 | 12.4012 | 0.0005 | 6.5363 |
| −0.070 | 1.06×10¹⁹ | 1.3741 | −0.0001 | −3.3296 | 26.5269 | 0.0010 | 13.9316 |
| −0.050 | 2.24×10¹⁹ | 2.8620 | −0.0001 | −6.9720 | 55.9289 | 0.0020 | 29.1529 |
| −0.030 | 4.60×10¹⁹ | 5.7279 | −0.0002 | −14.0912 | 114.6590 | 0.0038 | 58.8511 |
| −0.010 | 8.98×10¹⁹ | 10.6962 | −0.0005 | −26.7312 | 223.7470 | 0.0066 | 111.4390 |

Between those rows, the 1.0×10¹⁷ electrons per cm³ of a net doping of 10¹⁷ have this σ/τ, in the same unit:

```
    0.0131     0.0000    -0.0315
    0.0000     0.2496     0.0000
   -0.0315     0.0000     0.1320
```

Dividing by ne²/mₑ = 0.2818, also in that unit, gives 1/m in 1/mₑ:

```
    0.046     0.000    -0.112
    0.000     0.886     0.000
   -0.112     0.000     0.468
```

Its principal masses are 1.1 along [1 0 0], 2.0 along [0 1 0] and over 30 along (0.97, 0.00, 0.24). The conductivity mass of grains side by side is their harmonic mean, 2.14 mₑ. The Fermi level lies 0.191 eV from the edge, inside the gap, where one parabolic band of free electrons would hold 1.54×10¹⁶ per cm³. The density-of-states mass is therefore (1.00×10¹⁷/1.54×10¹⁶)^(2/3) = 3.49 mₑ.

With four different tenths of the k-points left out of the fit, though never the two at the edges, the conductivity mass is 2.140, 2.143, 2.152 and 2.117. Its largest change, 0.025 mₑ, is taken as the error from the sampling. BoltzTraP2's four fits and sums, for both carriers, took 16 s on 4 CPUs (Intel Xeon @ 2.80GHz).

Hotter carriers reach further from the edge, where a band is no longer a parabola and other valleys begin:

| Carriers | T (K) | Lightest | Middle | Heaviest | Conductivity mass | Density-of-states mass |
| --- | --- | --- | --- | --- | --- | --- |
| holes | 300 | 14.3 | over 30 | over 30 | over 30 | 10.5 |
| holes | 600 | over 30 | over 30 | over 30 | over 30 | 9.71 |
| holes | 900 | over 30 | over 30 | over 30 | over 30 | 8.88 |
| electrons | 300 | 1.13 | 2.02 | over 30 | 2.14 | 3.49 |
| electrons | 600 | 1.30 | 3.42 | over 30 | 2.80 | 3.16 |
| electrons | 900 | 1.70 | 5.43 | over 30 | 3.84 | 3.04 |

### The undoped crystal

A band holds carriers as N = 2(m kT/2πħ²)^(3/2) levels at its edge would, with m the density-of-states mass above. Heat then excites nᵢ = √(N_c N_v) exp(−E_g/2kT) of each kind. The gap is 1.986 + 3.150 = 5.136 eV, with the correction from the dielectric-dependent hybrid of r²SCAN, and is kept at its value for atoms at rest. Hybrids differ in how much exact exchange they mix in, and so in the gap. In the calculation of this polymorph's optics, HSE06 widens it by 3.330 − 1.969 = 1.361 eV. That would multiply nᵢ at 300 K by exp((3.150 − 1.361) eV/2kT), which is about 1.1×10¹⁵, and shows how uncertain nᵢ is.

| T (K) | N_c (per cm³) | N_v (per cm³) | E_g/2kT | nᵢ (per cm³) | Fermi level above the valence top (eV) |
| --- | --- | --- | --- | --- | --- |
| 300 | 1.63×10²⁰ | 8.60×10²⁰ | 99.33 | 2.73×10⁻²³ | 2.589 |
| 600 | 4.00×10²⁰ | 2.15×10²¹ | 49.66 | 0.250 | 2.611 |
| 900 | 6.90×10²⁰ | 3.45×10²¹ | 33.11 | 6.45×10⁶ | 2.630 |

### The Hall effect

With one kind of carrier alone, a Hall measurement gives n/r in place of the carriers' density n. With one time between collisions, the factor r is 1 for a single parabolic band, and departs from it where bands are warped or where light and heavy carriers conduct together. The sums were taken on a mesh of 75×45×45. For each carrier, S is the sum of v²(−∂f/∂E) along an axis, in 1/mₑ, and A is that of the slopes times the band's curvature in the plane of two axes, in 1/mₑ². For a field along axis 3, r₃ = A₁₂/(S₁S₂), and likewise for the others. None is given where the carriers would have to move along an axis with a mass over 3, since they would hop. A time that changes with energy would raise r. The fit and these sums took 13 s on 16 CPUs (AMD EPYC).

For electrons, axes 1, 2 and 3 lie along [1 0 0], [0 −1 0] and (0.97, 0.00, 0.24).

| T (K) | Per cm³ | S₁ | S₂ | S₃ | A₂₃ | A₁₃ | A₁₂ | r₃ |
| --- | --- | --- | --- | --- | --- | --- | --- | --- |
| 300 | 10¹⁷ | 0.8857 | 0.4960 | 0.01857 | 0.007097 | 0.01549 | 0.4489 | 1.02 |
| 300 | 10¹⁹ | 0.8857 | 0.4930 | 0.01825 | 0.006840 | 0.01522 | 0.4463 | 1.02 |
| 300 | 10²⁰ | 0.8844 | 0.4634 | 0.01573 | 0.004786 | 0.01303 | 0.4213 | 1.03 |
| 600 | 10¹⁷ | 0.7669 | 0.2921 | 0.01113 | 0.001360 | 0.006448 | 0.2567 | 1.15 |
| 600 | 10¹⁹ | 0.7657 | 0.2900 | 0.01105 | 0.001303 | 0.006357 | 0.2547 | 1.15 |
| 600 | 10²⁰ | 0.7541 | 0.2713 | 0.01042 | 8.238×10⁻⁴ | 0.005560 | 0.2370 | 1.16 |
| 900 | 10¹⁷ | 0.5892 | 0.1842 | 0.008383 | 1.662×10⁻⁴ | 0.002550 | 0.1505 | 1.39 |
| 900 | 10¹⁹ | 0.5878 | 0.1831 | 0.008353 | 1.496×10⁻⁴ | 0.002507 | 0.1494 | 1.39 |
| 900 | 10²⁰ | 0.5743 | 0.1732 | 0.008095 | 1.112×10⁻⁵ | 0.002131 | 0.1397 | 1.40 |

### Limits

A mass's error bar is its largest change when a tenth of the k-points is left out of the fit. That covers the sampling alone, and not the functional or the model. Along (0.97, 0.00, 0.24) the electrons' mass is over 3, so their motion that way would be by hopping, and band transport's values along it aren't to be believed. Two of the electrons' bands meet within 0.1 eV of the edge. The series rounds such a crossing, which can move the mass by more than its error bar. Spin–orbit coupling is left out of S7, though heavy elements make up much of a band edge in the run that relaxed the cell, so that side's mass is uncertain. No Boltzmann mobility is given for holes. The holes' conductivity mass is over 3 electron masses, so they would go only about an atomic spacing between collisions, and band transport doesn't describe them. No Boltzmann mobility is given for electrons. It would need the static permittivity and the elastic constants of this cell from DFT. Whether the crystal can be doped is a question for its defects.

## Thermoelectric transport in Cs2SrRhCl7 (S7)

The bands are VASP's, in r²SCAN, with a Hubbard U where the polymorph has one.

The values are those of state S7, which stands for the polymorph. The bands, and any rates of scattering, are those of the calculation of the carriers.

### From the bands alone

The Seebeck coefficient S is the mean entropy that a carrier takes with it, over its charge. It depends on how the time between collisions changes with energy, and not on its size, so with few carriers, all of one kind, the bands nearly settle it. Rigid bands are filled to each doping. Two simple models show how much it hangs on the scattering: one time for all carriers, and a rate in proportion to the density of states, as sound waves give. σ/τ is the conductivity for each second of that one time. A mean S is tr(σS)/tr σ, in which each direction counts by its conductivity, so off-diagonal terms can put it outside the three entries shown. The second model's rate can turn the sign of S, which is that model's doing and no prediction. Where heat excites about as many carriers as the doping gives, electrons and holes cancel in S, which then hangs on the gap and on the ratio of their times.

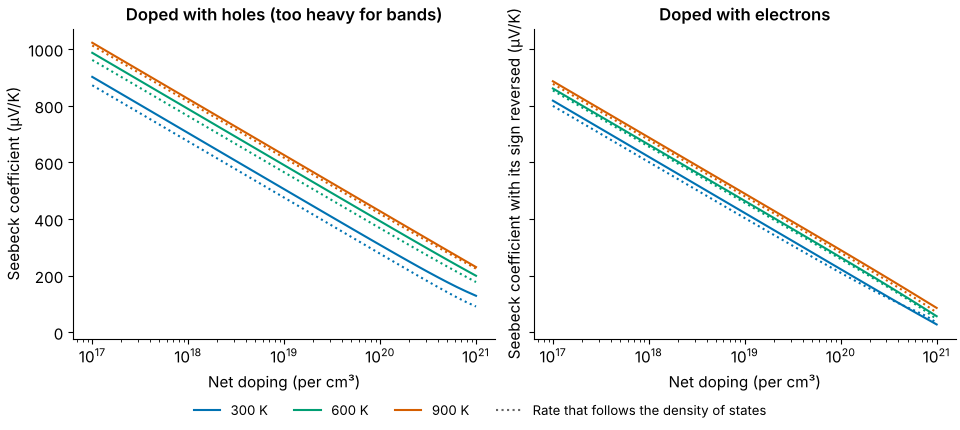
The Seebeck coefficient of Cs2SrRhCl7 (S7) from its bands alone, for grains side by side. Solid lines give every carrier the same time between collisions, and dotted ones a rate of scattering in proportion to the density of states. Where the carriers are too heavy for bands, the values are only formal.

With holes, which are too heavy for band transport, so that these are formal values, BoltzTraP2's sums give the following, with S in μV/K:

| T (K) | Net doping per cm³ | Fermi level into the band (eV) | S xx | S yy | S zz | Mean S | Mean S in the second model | σ/τ (S/(m s)) |
| --- | --- | --- | --- | --- | --- | --- | --- | --- |
| 300 | 10¹⁷ | −0.234 | +1009 | +867 | +1013 | +902 | +872 | 8.60×10¹³ |
| 300 | 3×10¹⁷ | −0.206 | +914 | +772 | +918 | +807 | +778 | 2.58×10¹⁴ |
| 300 | 10¹⁸ | −0.175 | +811 | +668 | +815 | +704 | +674 | 8.60×10¹⁴ |
| 300 | 3×10¹⁸ | −0.146 | +716 | +574 | +720 | +609 | +579 | 2.58×10¹⁵ |
| 300 | 10¹⁹ | −0.115 | +612 | +470 | +616 | +505 | +475 | 8.57×10¹⁵ |
| 300 | 3×10¹⁹ | −0.086 | +517 | +375 | +521 | +411 | +381 | 2.55×10¹⁶ |
| 300 | 10²⁰ | −0.054 | +412 | +271 | +416 | +308 | +277 | 8.24×10¹⁶ |
| 300 | 3×10²⁰ | −0.024 | +313 | +176 | +319 | +217 | +184 | 2.27×10¹⁷ |
| 300 | 10²¹ | +0.015 | +198 | +77 | +205 | +129 | +91 | 5.87×10¹⁷ |
| 600 | 10¹⁷ | −0.516 | +1027 | +960 | +1032 | +987 | +962 | 4.73×10¹³ |
| 600 | 3×10¹⁷ | −0.459 | +933 | +865 | +937 | +892 | +867 | 1.42×10¹⁴ |
| 600 | 10¹⁸ | −0.397 | +829 | +761 | +834 | +788 | +763 | 4.72×10¹⁴ |
| 600 | 3×10¹⁸ | −0.340 | +734 | +667 | +739 | +694 | +669 | 1.42×10¹⁵ |
| 600 | 10¹⁹ | −0.278 | +630 | +563 | +635 | +590 | +565 | 4.72×10¹⁵ |
| 600 | 3×10¹⁹ | −0.221 | +536 | +469 | +540 | +496 | +470 | 1.41×10¹⁶ |
| 600 | 10²⁰ | −0.158 | +431 | +366 | +436 | +392 | +367 | 4.65×10¹⁶ |
| 600 | 3×10²⁰ | −0.099 | +336 | +273 | +340 | +299 | +274 | 1.36×10¹⁷ |
| 600 | 10²¹ | −0.030 | +228 | +178 | +233 | +199 | +177 | 4.12×10¹⁷ |
| 900 | 10¹⁷ | −0.810 | +1038 | +1016 | +1048 | +1022 | +1013 | 3.53×10¹³ |
| 900 | 3×10¹⁷ | −0.725 | +943 | +921 | +954 | +928 | +918 | 1.06×10¹⁴ |
| 900 | 10¹⁸ | −0.632 | +839 | +817 | +850 | +824 | +814 | 3.53×10¹⁴ |
| 900 | 3×10¹⁸ | −0.547 | +744 | +723 | +755 | +729 | +720 | 1.06×10¹⁵ |
| 900 | 10¹⁹ | −0.453 | +641 | +619 | +651 | +626 | +616 | 3.53×10¹⁵ |
| 900 | 3×10¹⁹ | −0.368 | +546 | +524 | +557 | +531 | +521 | 1.06×10¹⁶ |
| 900 | 10²⁰ | −0.274 | +442 | +421 | +453 | +427 | +418 | 3.50×10¹⁶ |
| 900 | 3×10²⁰ | −0.187 | +346 | +328 | +357 | +333 | +324 | 1.03×10¹⁷ |
| 900 | 10²¹ | −0.086 | +239 | +229 | +251 | +230 | +225 | 3.26×10¹⁷ |

With four different tenths of the k-points left out of the fit, the mean S at 300 K and 10¹⁹ holes per cm³ is +504.5, +503.5, +504.6 and +503.7.

With electrons, BoltzTraP2's sums give the following, with S in μV/K:

| T (K) | Net doping per cm³ | Fermi level into the band (eV) | S xx | S yy | S zz | Mean S | Mean S in the second model | σ/τ (S/(m s)) |
| --- | --- | --- | --- | --- | --- | --- | --- | --- |
| 300 | 10¹⁷ | −0.191 | −770 | −834 | −790 | −818 | −799 | 1.32×10¹⁵ |
| 300 | 3×10¹⁷ | −0.163 | −676 | −739 | −695 | −723 | −705 | 3.95×10¹⁵ |
| 300 | 10¹⁸ | −0.132 | −572 | −635 | −592 | −619 | −601 | 1.32×10¹⁶ |
| 300 | 3×10¹⁸ | −0.103 | −477 | −541 | −497 | −525 | −506 | 3.94×10¹⁶ |
| 300 | 10¹⁹ | −0.072 | −374 | −437 | −393 | −421 | −403 | 1.31×10¹⁷ |
| 300 | 3×10¹⁹ | −0.042 | −280 | −342 | −298 | −326 | −310 | 3.92×10¹⁷ |
| 300 | 10²⁰ | −0.006 | −180 | −239 | −192 | −223 | −210 | 1.28×10¹⁸ |
| 300 | 3×10²⁰ | +0.035 | −95 | −146 | −90 | −128 | −123 | 3.59×10¹⁸ |
| 300 | 10²¹ | +0.118 | −65 | −38 | +32 | −27 | −33 | 8.60×10¹⁸ |
| 600 | 10¹⁷ | −0.429 | −854 | −874 | −826 | −861 | −854 | 1.01×10¹⁵ |
| 600 | 3×10¹⁷ | −0.372 | −759 | −779 | −731 | −766 | −759 | 3.02×10¹⁵ |
| 600 | 10¹⁸ | −0.310 | −656 | −676 | −627 | −662 | −656 | 1.00×10¹⁶ |
| 600 | 3×10¹⁸ | −0.253 | −561 | −581 | −533 | −568 | −561 | 3.01×10¹⁶ |
| 600 | 10¹⁹ | −0.190 | −458 | −477 | −429 | −464 | −457 | 1.00×10¹⁷ |
| 600 | 3×10¹⁹ | −0.132 | −364 | −382 | −334 | −369 | −362 | 2.99×10¹⁷ |
| 600 | 10²⁰ | −0.066 | −263 | −277 | −228 | −264 | −258 | 9.73×10¹⁷ |
| 600 | 3×10²⁰ | +0.002 | −177 | −179 | −129 | −167 | −162 | 2.72×10¹⁸ |
| 600 | 10²¹ | +0.104 | −102 | −63 | −22 | −57 | −46 | 6.65×10¹⁸ |
| 900 | 10¹⁷ | −0.685 | −907 | −894 | −859 | −886 | −877 | 7.34×10¹⁴ |
| 900 | 3×10¹⁷ | −0.600 | −813 | −800 | −764 | −792 | −783 | 2.20×10¹⁵ |
| 900 | 10¹⁸ | −0.507 | −709 | −696 | −660 | −688 | −679 | 7.34×10¹⁵ |
| 900 | 3×10¹⁸ | −0.422 | −614 | −601 | −566 | −593 | −584 | 2.20×10¹⁶ |
| 900 | 10¹⁹ | −0.328 | −511 | −497 | −462 | −489 | −480 | 7.32×10¹⁶ |
| 900 | 3×10¹⁹ | −0.242 | −417 | −403 | −367 | −395 | −385 | 2.18×10¹⁷ |
| 900 | 10²⁰ | −0.145 | −314 | −298 | −263 | −290 | −281 | 7.10×10¹⁷ |
| 900 | 3×10²⁰ | −0.051 | −224 | −201 | −167 | −194 | −184 | 1.98×10¹⁸ |
| 900 | 10²¹ | +0.073 | −134 | −89 | −68 | −86 | −70 | 5.02×10¹⁸ |

With four different tenths of the k-points left out of the fit, the mean S at 300 K and 10¹⁹ electrons per cm³ is −420.8, −421.0, −421.2 and −419.4.

### Limits

The error bar on a Seebeck coefficient from the bands alone is its largest change when a tenth of the k-points is left out of the fit. That covers the sampling alone, and not the functional or the model. Along (0.97, 0.00, 0.24) the electrons' mass is over 3, so their motion that way would be by hopping, and band transport's values along it aren't to be believed. Two of the electrons' bands meet within 0.1 eV of the edge. The series rounds such a crossing, which can move the mass by more than its error bar. Spin–orbit coupling is left out of S7, though heavy elements make up much of a band edge in the run that relaxed the cell, so that side's mass is uncertain. No power factor is given for holes. The holes' conductivity mass is over 3 electron masses, so they would go only about an atomic spacing between collisions, and band transport doesn't describe them. No power factor is given for electrons. It would need the static permittivity and the elastic constants of this cell from DFT. The holes are so heavy that they may hop, and the Seebeck coefficient of a band then doesn't apply. The bands are taken as rigid, and as they are at 0 K. Whether the crystal can be doped so far, or survives these temperatures, isn't decided here.
